# Simulated properties of K4CrIr2O8, polymorph S3

The nominal charges in K4CrIr2O8 are K +1, Cr +4, Ir +4 and O -2. A structure search gave the polymorphs and their orderings their names. “The learned potential” is the interatomic potential of that search. Our DFT code, like VASP, is a plane-wave DFT code. r²SCAN+EpsX is a hybrid whose share of exact exchange is set by the crystal's calculated ε∞. These logs supplement a report on the compound, whose other calculations supply the inputs that aren't derived here.

S3, an ordered state, as relaxed in r²SCAN+rVV10 with no U, in fractional coordinates:
C2/m; a 10.782, b 9.533, c 11.528, α 90.0, β 115.2, γ 90.0
K 8j 0.522 0.717 0.355
K 4i 0.806 0.500 0.799
K 4i 0.276 0.000 0.209
Cr 4i 0.697 0.000 0.494
Ir 8j 0.390 0.257 0.002
O 8j 0.930 0.762 0.853
O 8j 0.196 0.757 0.880
O 4i 0.659 0.500 0.524
O 4i 0.934 0.500 0.647
O 8j 0.691 0.860 0.574
K has 6 or 7 O at 2.65–3.07 Å; Cr has 4 O at 1.64–1.65 Å; Ir has 4 O at 1.95–1.97 Å; Ir–Ir contacts of 2.39 Å.
By those neighbours, the K polyhedra share corners, edges and faces with one another and form sheets; no two Cr share an anion; the Ir polyhedra share edges with one another and form chains. All the bonds between cations and anions together form a three-dimensional network.

A calculation below may use another cell or other axes, or relax the structure again.

## Magnetism of K4CrIr2O8, polymorph S3

These runs look for the magnetic ground state. They fix a Hubbard U, try several fillings of the open shells, and go on to compare spin orders where there are any to compare.

Starting structure, polymorph S3, as r²SCAN+rVV10 relaxed it
atoms  volume (Å³ an atom)
30     17.872

Our DFT code, linear response in r²SCAN+U, polymorph S3, in a first state, with U in = Cr 4.0 eV, Ir 4.0 eV, cell repeated 1×1×1
Crystal: 30 atoms, lattice volume = 536.166 Å³
Cr (atom 24 and its equivalents): n₀ = 4.3660, χ₀ = -0.5749 eV⁻¹, χ = -0.1396 eV⁻¹, U = 5.423 eV
Ir (atom 26 and its equivalents): n₀ = 7.3754, χ₀ = -0.5500 eV⁻¹, χ = -0.1763 eV⁻¹, U = 3.792 eV
Ir (atom 27 and its equivalents): n₀ = 7.3754, χ₀ = -0.5500 eV⁻¹, χ = -0.1763 eV⁻¹, U = 3.792 eV

Our DFT code, linear response in r²SCAN+U, polymorph S3, in the lowest state of the search below, with U in = Cr 5.42 eV, Ir 3.79 eV, cell repeated 1×1×1
Crystal: 30 atoms, lattice volume = 536.166 Å³
Cr (atom 24 and its equivalents): n₀ = 4.3514, χ₀ = -0.5748 eV⁻¹, χ = -0.1397 eV⁻¹, U = 5.417 eV
Ir (atom 26 and its equivalents): n₀ = 7.3262, χ₀ = -0.4326 eV⁻¹, χ = -0.1694 eV⁻¹, U = 3.521 eV
Ir (atom 27 and its equivalents): n₀ = 7.3262, χ₀ = -0.4326 eV⁻¹, χ = -0.1694 eV⁻¹, U = 3.521 eV

U by element, polymorph S3. The U used comes from the state before the last search, as the mean over that element's sites, and the last column is how far it moves when recalculated in that search's lowest state
element  U used (eV)  from             change (eV)
Cr       5.42         linear response  0.0
Ir       3.79         linear response  -0.27

Occupation-matrix control in r²SCAN+U, polymorph S3, Cr with 2 electrons: 12 of 12 starts converged, and the lowest 12 end within 1 meV an ion of each other
above lowest (eV an ion)  gap (eV)  moments (μB)
0.0000                    0.28      O |m| 0.00 to 0.23 Cr +0.00,+0.00 Ir |m| 0.42 to 0.42

Occupation-matrix control in r²SCAN+U, polymorph S3, Ir with 5 electrons: 5 of 5 starts converged (the shell has 1 high-spin filling), and the lowest 5 are listed
start                        above lowest (eV an ion)  gap (eV)  moments (μB)
↑ z2 xz yz xy, ↓ xz          0.0000                    0.56      O |m| 0.00 to 0.19 Cr -0.00,-0.00 Ir |m| 0.45 to 0.45
↑ z2 xz yz x2-y2 xy, ↓ none  0.0127                    0.28      O |m| 0.00 to 0.23 Cr -0.00,-0.00 Ir |m| 0.42 to 0.42
↑ xz yz xy, ↓ xz yz          0.0127                    0.28      O |m| 0.00 to 0.23 Cr -0.00,-0.00 Ir |m| 0.42 to 0.42
↑ z2 xz yz xy, ↓ yz          0.0303                    0.52      O |m| 0.00 to 0.19 Cr -0.00,-0.00 Ir |m| 0.44 to 0.44
↑ xz yz xy, ↓ yz xy          0.0303                    0.52      O |m| 0.00 to 0.19 Cr -0.00,-0.00 Ir |m| 0.44 to 0.44

U-ramping in r²SCAN+U, polymorph S3
share of U  E (eV)        gap (eV)
0           -76002.89198  0.172
0.1         -76000.28738  0.0
0.2         -75997.71822  0.0
0.4         -75992.56215  0.0
0.6         -75987.44002  0.0
0.8         -75982.36214  0.0
1           -75977.39727  0.215

The routes to the ground state at that U, polymorph S3. Each is named for its start, which the run is free to leave. The fillings tried have the nominal charge's count of electrons, or one within an electron of it. Where none of them beat the state that the search began with, an element's lowest filling is that state's
route                          E (eV)        gap (eV)  moments (μB)
lowest of all                  -75977.89425  1.387     O |m| 0.00 to 0.16 Cr +0.00,+0.00 Ir -0.55,+0.55,-0.55,+0.55
each element's lowest filling  -75977.6068   0.564     O |m| 0.00 to 0.19 Cr -0.00,-0.00 Ir +0.45,+0.45,+0.45,+0.45
Our code's search              -75977.89425  1.387     O |m| 0.00 to 0.16 Cr +0.00,+0.00 Ir -0.55,+0.55,-0.55,+0.55
U-ramping                      -75977.39727  0.215     O |m| 0.00 to 0.15 Cr -0.01,-0.01 Ir -0.01,+0.50,-0.01,+0.50

Unlike fillings after relaxation of the cell and atoms in r²SCAN+U+D4, polymorph S3. The spin orders are calculated on filling 2
state      atoms  volume (Å³ an atom)  space group  E (eV)        gap (eV)  moments (μB)
filling 1  30     17.955               C2/m         -75979.83553  1.437     O |m| 0.00 to 0.15 Cr -0.00,-0.00 Ir +0.46,+0.46,+0.46,+0.46
filling 2  30     18.012               P-1          -75979.94763  1.442     O |m| 0.00 to 0.20 Cr -0.00,-0.00 Ir +0.48,+0.48,+0.48,+0.48

The same in HSE06+D4, polymorph S3
state      E (eV)        gap (eV)  moments (μB)
filling 2  -75890.09804  1.555     O |m| 0.00 to 0.21 Cr -0.00,-0.00 Ir +0.46,+0.47,+0.46,+0.47
filling 1  -75889.78906  1.072     O |m| 0.00 to 0.20 Cr -0.00,-0.00 Ir +0.44,+0.43,+0.44,+0.43

The primitive cell to which the supercells and wavevectors below refer, and its spins, polymorph S3
a =   5.3646  -4.6532   0.0256  (Å; length 7.102)
b =   5.4995   4.8057  -0.0025  (Å; length 7.303)
c =   0.5316   4.7052  10.5059  (Å; length 11.524)
element  fractional position   moment (μB)
Ir       0.1320 0.6439 0.0076  +0.48
Ir       0.6472 0.1303 0.9965  +0.48
Ir       0.8678 0.3570 0.9919  +0.48
Ir       0.3526 0.8707 0.0030  +0.48

Collinear spin orders in r²SCAN+U, polymorph S3: the lowest 14 of 43, each against parallel spins in its own supercell (rows of the matrix on the primitive cell)
supercell    spins         above parallel (meV a primitive cell)  gap (eV)
110/020/001  udduduud      -0.819                                 1.50
101/011/002  ududdudu      -0.817                                 1.50
102/011/003  uuduududduuu  -0.550                                 1.47
101/012/003  uuududuududu  -0.549                                 1.47
100/010/002  uudddduu      -0.000                                 1.45
200/010/001  uuuudddd      0.114                                  1.58
101/010/002  uudddduu      0.116                                  1.58
100/020/001  udduduud      0.323                                  1.57
100/011/002  ududdudu      0.326                                  1.57
100/011/002  uudddduu      3.857                                  1.58
101/010/002  ududdudu      3.891                                  1.58
200/010/001  udduduud      3.892                                  1.58
100/010/001  uddu          4.892                                  1.63
100/010/002  ududdudu      4.892                                  1.63

The order that is called the lowest from here on, polymorph S3
ududdudu in 101/011/002
It lies 0.003 meV a primitive cell above udduduud in 110/020/001, and is taken because a near-tie goes to the earlier supercell in a fixed list, and to parallel spins.

Heisenberg fit, E = −Σ J s·s′ over pairs of unit spins within 11.0 Å, polymorph S3: 43 orders, rms energy 52.017 meV, rms miss of an order that is left out 1.319 meV
pair   distance (Å)  pairs a cell  J (meV)         error (meV)
Ir–Ir  2.43–2.43     2             18.448          0.107
Ir–Ir  3.01–3.02     2             1.542           0.161
Ir–Ir  4.54–4.54     2             -0.109          0.112
Ir–Ir  4.92–5.08     3             0.004           0.100
Ir–Ir  5.22–5.42     2             -0.193          0.154
Ir–Ir  5.44–5.55     7             0.113           0.059
Ir–Ir  5.67–5.67     2             -0.062          0.117
Ir–Ir  7.10–7.10     4             0.045           0.052
Ir–Ir  7.30–7.30     4             -0.003          0.051
Ir–Ir  7.86–7.87     2             not determined
Ir–Ir  8.44–8.44     2             not determined
Ir–Ir  9.06–9.06     2             not determined
Ir–Ir  9.29–9.47     7             not determined
Ir–Ir  9.65–9.84     8             not determined
Ir–Ir  9.88–10.03    2             not determined
Ir–Ir  10.18–10.18   1             not determined
Ir–Ir  10.42–10.61   4             not determined
Ir–Ir  10.63–10.77   6             not determined
Ir–Ir  10.86–10.98   10            -0.084          0.033

Our DFT code, HSE06, polymorph S3, the lowest order, run in supercell 101/011/002
Crystal: 60 atoms, lattice volume = 1080.721 Å³
Magnetization: 0.0000 μB (264.0000 up, 264.0000 down)
Absolute magnetization: 8.7330 μB (∫|ρ↑−ρ↓|, with the PAW one-centre terms)
E sigma→0 (E₀):  -151772.323190 eV

Our DFT code, HSE06, polymorph S3, a rival (uuuu in 100/010/001), run in supercell 101/011/002
Crystal: 60 atoms, lattice volume = 1080.721 Å³
Magnetization: 8.0000 μB (268.0000 up, 260.0000 down)
Absolute magnetization: 8.7386 μB (∫|ρ↑−ρ↓|, with the PAW one-centre terms)
E sigma→0 (E₀):  -151772.320428 eV

That rival above the lowest order, polymorph S3. It is the closest among the orders that fit one supercell with the lowest, kept their moments before the hybrid and differ from it in the fitted pairs' alignments. The hybrid's difference is rounded to a hundredth of a meV
functional  meV a primitive cell
r²SCAN+U    0.817
HSE06       1.380
other orders that lie below that rival in r²SCAN+U and weren't run in HSE06: 4, the nearest within 0.003 meV of the lowest

Classical Monte Carlo on the fitted couplings, without anisotropy, polymorph S3. Those that aren't determined keep the damped fit's own values. The order parameter m is the root of the spins' share in their strongest wavevector, and the other columns are the largest cell's. χ is from the net moment's mean square with nothing subtracted, so in a cell with a net moment it grows with the cell
T (K)  m, 576 spins  m, 1536 spins  m, 4608 spins  C (k_B a spin)  χ (μB/T a spin)  net moment / saturation  wavevector
1.71   0.851         0.885          0.840          1.09            0.0124           0.009                    0.25 0.667 0.25
2.11   0.820         0.847          0.836          0.89            0.0135           0.010                    0.25 0.667 0.25
2.8    0.722         0.782          0.756          0.93            0.0155           0.012                    0.25 0.667 0.25
3.71   0.676         0.622          0.644          0.98            0.0195           0.016                    0.25 0.667 0.25
4.93   0.381         0.355          0.340          1.33            0.0201           0.019                    0.25 0.667 0.25
6.09   0.273         0.231          0.158          0.81            0.0178           0.020                    0.25 0.667 0.25
8.08   0.231         0.158          0.100          0.91            0.0164           0.022                    0.25 0.667 0.125
10     0.210         0.140          0.087          0.90            0.0127           0.022                    0.25 0.667 0.375

Peaks in that Monte Carlo, polymorph S3
spins  peak of m's variance (K)  maximum of smoothed C (K)  its height (k_B a spin)
576    4.44                      3.98                       1.24
1536   4.83                      3.71                       1.24
4608   4.98                      4.59                       1.37
peak of m's variance for 8 sets of couplings drawn from the fit's errors, each cooled through half as many temperatures, 576 spins (K): 5.36, 2.05, 3.2, 4.53, 3.34, 9.63, 3.52, 5.43
their standard deviation (K): 2.32
m at the lowest temperature (1.71 K), from the smallest cell to the largest: 0.851, 0.885, 0.840
the largest cell's strongest wavevector at the 17 temperatures below the peak: 0.25 0.667 0.25 at 17
its highest m there: 0.848

The lowest order after its own relaxation in r²SCAN+U+D4, polymorph S3. A supercell has its own k-mesh, so this energy doesn't compare with the primitive cell's
state         atoms  volume (Å³ an atom)  space group  E (eV)         gap (eV)  moments (μB)
lowest order  60     18.012               P-1          -151959.89734  1.497     O |m| 0.00 to 0.20 Cr -0.00,-0.00,+0.00,+0.00 Ir +0.48,-0.48,+0.48,-0.48,-0.48,+0.48,-0.48,+0.48



Our DFT code, the lowest of the runs with spin–orbit coupling, polymorph S3. Fully relativistic potentials give this energy a zero of its own.
r²SCAN+U gives a shell that isn't half full too little orbital moment, in an f shell by several times, so its orbital and total moments here are unreliable
Magnetization: |M| = 0.0000 μB,  M = (-0.0000, +0.0000, +0.0000) μB
E sigma→0 (E₀):  -151745.167118 eV
--- Hubbard shell moments (per corrected site; Tr N in electrons; μ in μ_B) ---
  shell 0 (Cr): Tr N=4.3506  μ_S=(-0.0002, +0.0000, -0.0002)  μ_L=(-0.0001, +0.0001, +0.0000)  μ=(-0.0003, +0.0001, -0.0001)
  shell 1 (Cr): Tr N=4.3506  μ_S=(-0.0002, +0.0000, -0.0002)  μ_L=(-0.0001, +0.0001, +0.0000)  μ=(-0.0003, +0.0001, -0.0001)
  shell 2 (Ir): Tr N=7.2728  μ_S=(+0.5976, -0.0844, +0.4606)  μ_L=(+0.2290, -0.0339, +0.2456)  μ=(+0.8266, -0.1182, +0.7062)
  shell 3 (Ir): Tr N=7.2795  μ_S=(-0.5210, +0.0672, -0.3466)  μ_L=(-0.1212, -0.0175, -0.0468)  μ=(-0.6422, +0.0496, -0.3934)
  shell 4 (Ir): Tr N=7.2731  μ_S=(+0.5980, -0.0844, +0.4608)  μ_L=(+0.2290, -0.0340, +0.2460)  μ=(+0.8269, -0.1184, +0.7068)
  (the other shells' lines are left out)

Our DFT code, high-frequency dielectric tensor by linear response in HSE06, polymorph S3, and the hybrid's share of exact exchange
  6.602    0.053    0.001
  0.053    2.548   -0.002
  0.001   -0.002    2.727
3 / trace = 3 / 11.877 = 0.253
Our DFT code warned that the k-mesh looks too coarse for this response.

On the structure relaxed in r2SCAN+EpsX+D4, polymorph S3 (60 atoms, P-1, 17.731 Å³ an atom). The gaps are between the points of a coarse k-mesh, and so are upper limits
method and order                E (eV)         gap (eV)  net moment (μB)  moments (μB)
r2SCAN+EpsX+D4, lowest order    -151948.34051  2.729     0.0              O |m| 0.00 to 0.23 Cr +0.00,+0.00,-0.00,-0.00 Ir +0.47,-0.48,+0.47,-0.48,-0.47,+0.48,-0.47,+0.48
r2SCAN+EpsX+D4, parallel spins  -151948.33787  2.724     8.0              O |m| 0.00 to 0.23 Cr -0.00,-0.00,-0.00,-0.00 Ir +0.47,+0.48,+0.47,+0.48,+0.47,+0.48,+0.47,+0.48
HSE06+D4, lowest order          -151780.50007  1.473     0.0              O |m| 0.00 to 0.21 Cr +0.00,+0.00,-0.00,-0.00 Ir +0.46,-0.46,+0.46,-0.46,-0.46,+0.46,-0.46,+0.46

The lowest order's own cell after that relaxation, and its moments over 0.3 μB, polymorph S3
a =   0.1284   9.4676  -0.0324  (Å; length 9.469)
b = -10.7368  -0.1470  -0.0173  (Å; length 10.738)
c =  -4.9151  -0.1028  10.4599  (Å; length 11.558)
element  fractional position   moment (μB)
Ir       0.7584 0.1079 0.0069  +0.47
Ir       0.2413 0.1124 0.9966  -0.48
Ir       0.7419 0.3921 0.9927  +0.47
Ir       0.2590 0.3876 0.0029  -0.48
Ir       0.2584 0.6079 0.0069  -0.47
Ir       0.7413 0.6124 0.9966  +0.48
Ir       0.2419 0.8921 0.9927  -0.47
Ir       0.7590 0.8876 0.0029  +0.48

### Limits

An order is the lowest only among the collinear ones that were tried, and on the one state of the open shells that they started from. Any temperature is for classical spins with fitted couplings. For an open f shell that isn't half filled, those leave out the shell's large anisotropy, and the temperature is no prediction.

## Charges and bonding of K4CrIr2O8 in polymorph S3

It is one ordered structure, in space group C2/m.

Bader's analysis divides space at the surfaces across which the electron density has no gradient, so that each nucleus has a basin. The basins were found in the density of all electrons, rebuilt from the projector-augmented waves, with the weights of Yu and Trinkle in critic2. The smooth valence density was then added up in them, since a grid can't resolve the cusps at the nuclei.

The cell has 30 atoms, and these vectors in Å, which fix the axes x, y and z and all fractional coordinates: a₁ = (5.3912, -4.7663, 0.0122); a₂ = (5.3912, 4.7663, 0.0122); a₃ = (0.4621, 4.7663, 10.4338). The density is that of r²SCAN+rVV10 in VASP at 600 eV, on a 3×3×2 mesh of k-points, and is tabulated on a grid of 108×108×180 points. A Hubbard U − J of 2.1 eV on the d shell of Ir is added, as calculated in VASP for this composition, chosen within the range tried to match HSE06's moment, and the structure is kept as it was relaxed, without a U and with the relaxation's own spins. The spins are in the lowest collinear order that was found for a cell of 30 atoms, with all parallel.

```
       N       E                     dE             d eps       ncg     rms          rms(c)
DAV:   1     0.665245105948E+04    0.66525E+04   -0.12482E+05  7024   0.193E+03
DAV:   2     0.970097587204E+03   -0.56824E+04   -0.55233E+04 11034   0.102E+03
DAV:   3    -0.383536464355E+03   -0.13536E+04   -0.12893E+04 12918   0.541E+02
DAV:   4    -0.596015754205E+03   -0.21248E+03   -0.20251E+03 12960   0.219E+02
DAV:   5    -0.627503324141E+03   -0.31488E+02   -0.29652E+02 12960   0.958E+01
DAV:   6    -0.634656048865E+03   -0.71527E+01   -0.67450E+01 12960   0.347E+01    0.151E+02
DAV:   7    -0.441458688383E+03    0.19320E+03   -0.19398E+02 10944   0.862E+01    0.106E+02
DAV:   8    -0.445979404367E+03   -0.45207E+01   -0.32624E+02 12392   0.743E+01    0.937E+01
DAV:   9    -0.446590953091E+03   -0.61155E+00   -0.43188E+01 11880   0.399E+01    0.747E+01
DAV:  10    -0.441777880596E+03    0.48131E+01   -0.13467E+01 12288   0.183E+01    0.563E+01
DAV:  11    -0.439430234807E+03    0.23476E+01   -0.11046E+01 10808   0.262E+01    0.196E+01
DAV:  12    -0.439697097980E+03   -0.26686E+00   -0.17398E+00 12432   0.100E+01    0.685E+00
DAV:  13    -0.439649023832E+03    0.48074E-01   -0.51794E-01 12000   0.408E+00    0.662E+00
DAV:  14    -0.439662292764E+03   -0.13269E-01   -0.12374E-01 12120   0.224E+00    0.492E+00
DAV:  15    -0.439677178530E+03   -0.14886E-01   -0.11728E-01 11512   0.336E+00    0.296E+00
DAV:  16    -0.439712301854E+03   -0.35123E-01   -0.48275E-02 11800   0.147E+00    0.317E+00
DAV:  17    -0.439799723868E+03   -0.87422E-01   -0.72614E-02 10376   0.112E+00    0.258E+00
DAV:  18    -0.439823006772E+03   -0.23283E-01   -0.20129E-02 12152   0.657E-01    0.200E+00
DAV:  19    -0.439842518800E+03   -0.19512E-01   -0.31455E-02 10440   0.945E-01    0.826E-01
DAV:  20    -0.439841576742E+03    0.94206E-03   -0.91780E-03 11752   0.505E-01    0.572E-01
DAV:  21    -0.439837484963E+03    0.40918E-02   -0.47461E-03 11136   0.373E-01    0.764E-01
DAV:  22    -0.439837090952E+03    0.39401E-03   -0.45523E-03 10976   0.407E-01    0.382E-01
DAV:  23    -0.439834892422E+03    0.21985E-02   -0.49980E-03 11296   0.413E-01    0.274E-01
DAV:  24    -0.439833866310E+03    0.10261E-02   -0.13844E-03 11680   0.237E-01    0.239E-01
DAV:  25    -0.439831856842E+03    0.20095E-02   -0.15873E-03 11216   0.304E-01    0.373E-01
DAV:  26    -0.439832616084E+03   -0.75924E-03   -0.12092E-03 11032   0.184E-01    0.165E-01
DAV:  27    -0.439832245067E+03    0.37102E-03   -0.13233E-03 11128   0.236E-01    0.974E-02
DAV:  28    -0.439832270584E+03   -0.25516E-04   -0.37935E-04 10816   0.905E-02    0.732E-02
DAV:  29    -0.439832255073E+03    0.15510E-04   -0.18491E-04  9496   0.110E-01    0.625E-02
DAV:  30    -0.439832269748E+03   -0.14675E-04   -0.15379E-04  9904   0.594E-02    0.585E-02
DAV:  31    -0.439832272458E+03   -0.27097E-05   -0.15566E-05  5432   0.406E-02
   1 F= -.43983227E+03 E0= -.43983227E+03  d E =-.199148E-07  mag=     3.9961
```

This is critic2's table, with the atoms in order of atomic number. Volumes are in bohr³, each of 0.14818 Å³. The last column has the valence electrons in each basin, and the columns cp, ncp and mult, which label the sites, aren't used. Nor are Pop and Lap, the sums of the whole density and its Laplacian, which the cusps spoil.

```
* Integrated atomic properties
# Integrable properties 1 to 4
# Id   cp   ncp   Name  Z   mult     Volume            Pop             Lap          electrons
  1    1    1      O    8   --   1.05133971E+02  8.94754527E+00 -2.83462986E+00  6.94917793E+00
  2    2    2      O    8   --   1.00451843E+02  9.00104890E+00  8.48128303E-02  7.01873438E+00
  3    3    1      O    8   --   1.05454379E+02  8.94986181E+00 -1.31973930E-02  6.95084308E+00
  4    4    2      O    8   --   1.00451843E+02  9.00104890E+00  8.48128303E-02  7.01873438E+00
  5    5    1      O    8   --   1.05133971E+02  8.94754527E+00 -2.83462986E+00  6.94917793E+00
  6    6    2      O    8   --   1.00372142E+02  8.99957821E+00  2.79798901E-01  7.01952885E+00
  7    7    1      O    8   --   1.05454379E+02  8.94986181E+00 -1.31973933E-02  6.95084308E+00
  8    8    2      O    8   --   1.00372142E+02  8.99957821E+00  2.79798901E-01  7.01952885E+00
  9    9    3      O    8   --   1.32757517E+02  8.97075317E+00 -1.20004488E-01  6.98596671E+00
  10   10   4      O    8   --   1.15075695E+02  8.98081603E+00  2.63353769E+00  6.97272215E+00
  11   11   5      O    8   --   1.20251507E+02  8.91886264E+00 -1.47780878E+00  6.94417180E+00
  12   12   4      O    8   --   1.15075695E+02  8.98081603E+00  2.63353769E+00  6.97272215E+00
  13   13   3      O    8   --   1.32757517E+02  8.97075317E+00 -1.20004488E-01  6.98596671E+00
  14   14   5      O    8   --   1.20310693E+02  8.92306166E+00  1.61151875E+00  6.94339879E+00
  15   15   5      O    8   --   1.20251507E+02  8.91886264E+00 -1.47780878E+00  6.94417180E+00
  16   16   5      O    8   --   1.20310693E+02  8.92306166E+00  1.61151875E+00  6.94339879E+00
  17   17   6      K    19  --   1.39101770E+02  1.80487967E+01  1.45984379E+00  8.12471091E+00
  18   18   6      K    19  --   1.39837877E+02  1.78439271E+01 -5.35387212E-01  8.12488405E+00
  19   19   6      K    19  --   1.39837877E+02  1.78439271E+01 -5.35387212E-01  8.12488405E+00
  20   20   6      K    19  --   1.39101770E+02  1.80487967E+01  1.45984379E+00  8.12471091E+00
  21   21   7      K    19  --   1.42472040E+02  1.84390607E+01 -8.66272392E-01  8.14476307E+00
  22   22   7      K    19  --   1.42472040E+02  1.84390607E+01 -8.66272392E-01  8.14476307E+00
  23   23   8      K    19  --   1.31884237E+02  1.79388855E+01  8.75997292E-02  8.14588840E+00
  24   24   8      K    19  --   1.31884237E+02  1.79388855E+01  8.75997294E-02  8.14588840E+00
  25   25   9      Cr   24  --   5.09247770E+01  2.30117114E+01 -7.31585288E-01  1.19009310E+01
  26   26   9      Cr   24  --   5.09247770E+01  2.30117114E+01 -7.31585288E-01  1.19009310E+01
  27   27   10     Ir   77  --   1.52230678E+02  7.36008678E+01  8.97766268E-01  1.58866859E+01
  28   28   10     Ir   77  --   1.52856485E+02  7.54433643E+01 -4.75992554E-01  1.58875938E+01
  29   29   10     Ir   77  --   1.52230678E+02  7.36008678E+01  8.97766268E-01  1.58866859E+01
  30   30   10     Ir   77  --   1.52856485E+02  7.54433643E+01 -4.75992554E-01  1.58875938E+01
------------------------------------------------------------------------------------------------
  Sum                            3.61823122E+03  6.32036282E+02 -1.45551682E-10  2.64000002E+02
```

critic2 took 6.1 s, reading the grids included, with 16 threads (Intel(R) Xeon(R) Processor).

The basins hold 264.000 of the cell's 264 valence electrons, and fill 536.17 of its 536.17 Å³. An atom's charge is the valence count that the calculation gives it, less the electrons N in its basin. Its radius is that of a sphere of the basin's volume.

The moments are sums of VASP's spin density in soft-edged spheres round the atoms, as large as can be without overlapping (radii O 0.74 Å, Ir 0.88 Å). They miss the spin between the spheres, so they can lie below VASP's projected moments.

| Site | Atoms | Fractional position | Valence | N | Charge (e) | Volume (Å³) | Radius (Å) | Moment in a sphere (μB) |
| --- | --- | --- | --- | --- | --- | --- | --- | --- |
| K1 | 4 | 0.805 0.884 0.355 | 9 | 8.125 | +0.875 | 20.67 | 1.70 | 0.00, 0.00, 0.00, 0.00 |
| K2 | 2 | 0.306 0.507 0.799 | 9 | 8.145 | +0.855 | 21.11 | 1.71 | 0.00, 0.00 |
| K3 | 2 | 0.276 0.068 0.209 | 9 | 8.146 | +0.854 | 19.54 | 1.67 | 0.00, 0.00 |
| Cr | 2 | 0.697 0.203 0.494 | 14 | 11.901 | +2.099 | 7.55 | 1.22 | 0.00, 0.00 |
| Ir | 4 | 0.133 0.645 0.002 | 17 | 15.887 | +1.113 | 22.60 | 1.75 | +0.47, +0.47, +0.47, +0.47 |
| O1 | 4 | 0.168 0.840 0.853 | 6 | 6.950 | -0.950 | 15.60 | 1.55 | +0.12, +0.12, +0.12, +0.12 |
| O2 | 4 | 0.439 0.073 0.880 | 6 | 7.019 | -1.019 | 14.88 | 1.53 | +0.17, +0.17, +0.17, +0.17 |
| O3 | 2 | 0.159 0.635 0.524 | 6 | 6.986 | -0.986 | 19.67 | 1.67 | 0.00, 0.00 |
| O4 | 2 | 0.434 0.787 0.647 | 6 | 6.973 | -0.973 | 17.05 | 1.60 | 0.00, 0.00 |
| O5 | 4 | 0.832 0.977 0.574 | 6 | 6.944 | -0.944 | 17.82 | 1.62 | 0.00, 0.00, 0.00, 0.00 |

For an error bar the charges were found again in r²SCAN+U with lighter settings: 500 eV, a 2×2×1 mesh, a grid of 90×90×144 points and no rVV10.

```
* Integrated atomic properties
# Integrable properties 1 to 4
# Id   cp   ncp   Name  Z   mult     Volume            Pop             Lap          electrons
  1    1    1      O    8   --   1.04537157E+02  8.90960001E+00  1.75942813E+00  6.93800899E+00
  2    2    2      O    8   --   1.00356527E+02  8.94606711E+00 -3.89112238E-01  7.01778648E+00
  3    3    1      O    8   --   1.04823047E+02  8.88299644E+00  1.06203413E-01  6.93947955E+00
  4    4    2      O    8   --   1.00356527E+02  8.94606711E+00 -3.89112238E-01  7.01778648E+00
  5    5    1      O    8   --   1.04537157E+02  8.90960001E+00  1.75942813E+00  6.93800899E+00
  6    6    2      O    8   --   1.00298625E+02  9.01845251E+00  3.02741761E-01  7.01858292E+00
  7    7    1      O    8   --   1.04823047E+02  8.88299644E+00  1.06203412E-01  6.93947955E+00
  8    8    2      O    8   --   1.00298625E+02  9.01845251E+00  3.02741760E-01  7.01858292E+00
  9    9    3      O    8   --   1.32726097E+02  8.93013573E+00 -1.05049336E-01  6.98218792E+00
  10   10   4      O    8   --   1.14927385E+02  9.12112616E+00  6.66955984E-01  6.96756357E+00
  11   11   5      O    8   --   1.20178367E+02  8.96350578E+00  7.40353935E-01  6.93936443E+00
  12   12   4      O    8   --   1.14927385E+02  9.12112616E+00  6.66955984E-01  6.96756357E+00
  13   13   3      O    8   --   1.32726097E+02  8.93013573E+00 -1.05049336E-01  6.98218792E+00
  14   14   5      O    8   --   1.20247411E+02  8.91390409E+00  1.56076032E-01  6.93905751E+00
  15   15   5      O    8   --   1.20178367E+02  8.96350578E+00  7.40353935E-01  6.93936443E+00
  16   16   5      O    8   --   1.20247411E+02  8.91390409E+00  1.56076032E-01  6.93905751E+00
  17   17   6      K    19  --   1.39248257E+02  1.73287223E+01 -1.65958486E+00  8.12379814E+00
  18   18   6      K    19  --   1.39890758E+02  1.72914489E+01 -1.54816772E-01  8.12396316E+00
  19   19   6      K    19  --   1.39890758E+02  1.72914489E+01 -1.54816772E-01  8.12396316E+00
  20   20   6      K    19  --   1.39248257E+02  1.73287223E+01 -1.65958486E+00  8.12379814E+00
  21   21   7      K    19  --   1.42676153E+02  1.74464185E+01  1.05500827E+00  8.14339168E+00
  22   22   7      K    19  --   1.42676153E+02  1.74464185E+01  1.05500827E+00  8.14339168E+00
  23   23   8      K    19  --   1.31935009E+02  2.18996072E+01 -2.25855609E+00  8.14472384E+00
  24   24   8      K    19  --   1.31935009E+02  2.18996072E+01 -2.25855609E+00  8.14472384E+00
  25   25   9      Cr   24  --   5.14014432E+01  2.12971021E+01 -6.72870305E-02  1.19230250E+01
  26   26   9      Cr   24  --   5.14014432E+01  2.12971021E+01 -6.72870305E-02  1.19230250E+01
  27   27   10     Ir   77  --   1.52572764E+02  7.76915939E+01 -9.40335808E-01  1.58989620E+01
  28   28   10     Ir   77  --   1.53152666E+02  7.75207364E+01  7.81674486E-01  1.58999261E+01
  29   29   10     Ir   77  --   1.52572764E+02  7.76915939E+01 -9.40335808E-01  1.58989620E+01
  30   30   10     Ir   77  --   1.53152666E+02  7.75207364E+01  7.81674486E-01  1.58999261E+01
  31    --   --    ??   --  --   1.43944222E-01  1.77572179E-04  6.30011809E-03  1.77334367E-04
  32    --   --    ??   --  --   1.43944222E-01  1.77572179E-04  6.30011809E-03  1.77334367E-04
------------------------------------------------------------------------------------------------
  Sum                            3.61823122E+03  6.44323189E+02 -3.29752501E-11  2.63999997E+02
```

critic2 took 7.9 s, reading the grids included, with 16 threads (AMD EPYC).

The error bar is the size of the change in each element's mean. It covers the settings, but neither the functional nor the choice of how to divide space.

| Element | First run (e) | Lighter settings (e) | ± |
| --- | --- | --- | --- |
| K | +0.865 | +0.866 | 0.001 |
| Cr | +2.099 | +2.077 | 0.022 |
| Ir | +1.113 | +1.101 | 0.012 |
| O | -0.973 | -0.968 | 0.005 |

Hirshfeld's rule divides space otherwise. It shares the density at each point among the atoms in proportion to their free, neutral densities, and usually gives smaller charges. Here it was applied to the smooth valence density of the first run.

```
* Integrated atomic properties
# Integrable properties 1 to 4
# Id   cp   ncp   Name  Z   mult     Volume            Pop             Lap          electrons
  1    1    1      O    8   --   6.57241445E+01  8.25142245E+00 -1.88398115E+00  6.24698562E+00
  2    2    2      O    8   --   6.27838599E+01  8.25954328E+00 -1.99793448E+00  6.27140210E+00
  3    3    1      O    8   --   6.57241445E+01  8.25207299E+00 -1.88611397E+00  6.24698560E+00
  4    4    2      O    8   --   6.27838599E+01  8.25954328E+00 -1.99793448E+00  6.27140210E+00
  5    5    1      O    8   --   6.57241445E+01  8.25142245E+00 -1.88398115E+00  6.24698562E+00
  6    6    2      O    8   --   6.27838603E+01  8.25727839E+00 -1.99791778E+00  6.27140164E+00
  7    7    1      O    8   --   6.57241445E+01  8.25207299E+00 -1.88611397E+00  6.24698560E+00
  8    8    2      O    8   --   6.27838603E+01  8.25727839E+00 -1.99791778E+00  6.27140164E+00
  9    9    3      O    8   --   7.70553982E+01  8.33283114E+00 -1.63744685E+00  6.35127697E+00
  10   10   4      O    8   --   7.22023781E+01  8.35784971E+00 -1.60179128E+00  6.35298081E+00
  11   11   5      O    8   --   7.44854376E+01  8.30155763E+00 -1.58784100E+00  6.33020344E+00
  12   12   4      O    8   --   7.22023781E+01  8.35784971E+00 -1.60179128E+00  6.35298081E+00
  13   13   3      O    8   --   7.70553982E+01  8.33283114E+00 -1.63744685E+00  6.35127697E+00
  14   14   5      O    8   --   7.44854376E+01  8.30653047E+00 -1.58823698E+00  6.33020366E+00
  15   15   5      O    8   --   7.44854376E+01  8.30155763E+00 -1.58784100E+00  6.33020344E+00
  16   16   5      O    8   --   7.44854376E+01  8.30653047E+00 -1.58823698E+00  6.33020366E+00
  17   17   6      K    19  --   1.98627998E+02  1.85847656E+01  1.79997797E+00  8.65896847E+00
  18   18   6      K    19  --   1.98627998E+02  1.83797226E+01  1.80158671E+00  8.65896847E+00
  19   19   6      K    19  --   1.98627998E+02  1.83797226E+01  1.80158671E+00  8.65896847E+00
  20   20   6      K    19  --   1.98627998E+02  1.85847656E+01  1.79997797E+00  8.65896847E+00
  21   21   7      K    19  --   2.03422889E+02  1.89731269E+01  1.68558792E+00  8.67351561E+00
  22   22   7      K    19  --   2.03422889E+02  1.89731269E+01  1.68558792E+00  8.67351561E+00
  23   23   8      K    19  --   1.94237518E+02  1.85023288E+01  1.81122846E+00  8.70416780E+00
  24   24   8      K    19  --   1.94237518E+02  1.85023288E+01  1.81122846E+00  8.70416780E+00
  25   25   9      Cr   24  --   1.29308462E+02  2.44371110E+01  2.83299328E+00  1.33133938E+01
  26   26   9      Cr   24  --   1.29308462E+02  2.44371110E+01  2.83299328E+00  1.33133938E+01
  27   27   10     Ir   77  --   1.64823042E+02  7.44902061E+01  2.12269750E+00  1.67947734E+01
  28   28   10     Ir   77  --   1.64823042E+02  7.63317942E+01  2.12719165E+00  1.67947733E+01
  29   29   10     Ir   77  --   1.64823042E+02  7.44902061E+01  2.12269750E+00  1.67947734E+01
  30   30   10     Ir   77  --   1.64823042E+02  7.63317942E+01  2.12719165E+00  1.67947733E+01
------------------------------------------------------------------------------------------------
  Sum                            3.61823122E+03  6.32036282E+02  2.23891572E-10  2.64000002E+02
```

critic2 took 20.3 s, reading the grids included, with 16 threads (Intel(R) Xeon(R) Processor).

| Element | Valence | Mean N | Hirshfeld charge (e) | Bader charge (e) |
| --- | --- | --- | --- | --- |
| K | 9 | 8.674 | +0.326 | +0.865 |
| Cr | 14 | 13.313 | +0.687 | +2.099 |
| Ir | 17 | 16.795 | +0.205 | +1.113 |
| O | 6 | 6.300 | -0.300 | -0.973 |

The nominal charges are oxidation states that were assumed with the composition, and not calculated, so they need not be this structure's. Against them the mean Bader charges are K +0.86 for +1 (86%), Cr +2.10 for +4 (52%), Ir +1.11 for +4 (28%) and O -0.97 for -2 (49%).

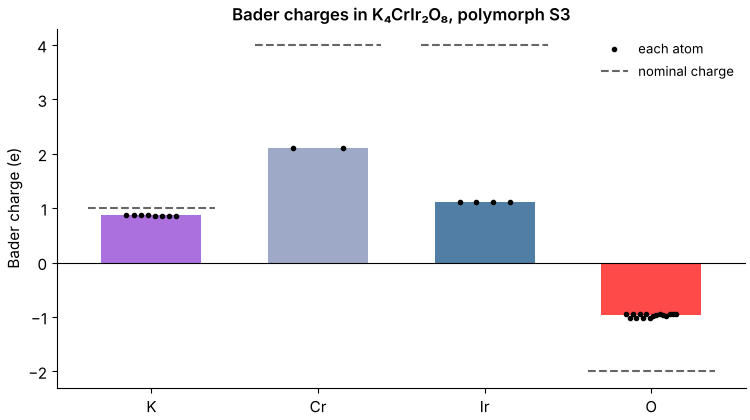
The Bader charge of each atom (dots) and each element's mean (bars), with the assumed nominal charges (dashed).

Neighbours are pairs with no third atom in the sphere that they span, and within 1.2 times either atom's nearest distance, with each distance scaled by the two covalent radii. A contact with under a fifth of the density of the densest one between the same elements is left out, as is one whose line dips twice. Along each pair's straight line the density of all electrons was interpolated, and its least value found. That lies close to the bond critical point of an unbent bond. It is low where closed shells touch, and higher where electrons are shared. Its place divides the distance into two radii.

| Pair | Distance (Å) | In the cell | Least density (e/Å³) | First radius (Å) | Second radius (Å) |
| --- | --- | --- | --- | --- | --- |
| Cr–O5 | 1.639 | 4 | 1.640 | 0.84 | 0.80 |
| Cr–O4 | 1.645 | 2 | 1.607 | 0.84 | 0.81 |
| Cr–O3 | 1.653 | 2 | 1.576 | 0.84 | 0.81 |
| Ir–O2 | 1.947 | 4 | 1.015 | 1.03 | 0.92 |
| Ir–O1 | 1.949 | 4 | 1.003 | 1.03 | 0.92 |
| Ir–O1 | 1.950 | 4 | 1.003 | 1.03 | 0.92 |
| Ir–O2 | 1.966 | 4 | 0.968 | 1.04 | 0.92 |
| Ir–Ir | 2.394 | 2 | 0.785 | 1.20 | 1.20 |
| K2–O4 | 2.649 | 2 | 0.134 | 1.35 | 1.30 |
| K1–O1 | 2.658 | 4 | 0.122 | 1.36 | 1.30 |
| K3–O2 | 2.716 | 4 | 0.119 | 1.39 | 1.33 |
| K3–O5 | 2.730 | 4 | 0.113 | 1.39 | 1.34 |
| K1–O2 | 2.738 | 4 | 0.108 | 1.40 | 1.34 |
| K1–O4 | 2.742 | 4 | 0.111 | 1.40 | 1.34 |
| K1–O5 | 2.766 | 4 | 0.105 | 1.41 | 1.36 |
| K2–O1 | 2.780 | 4 | 0.105 | 1.42 | 1.36 |
| K1–O3 | 2.797 | 4 | 0.098 | 1.43 | 1.37 |
| K3–O4 | 2.841 | 2 | 0.082 | 1.45 | 1.39 |
| K2–O3 | 2.873 | 2 | 0.085 | 1.47 | 1.41 |
| K2–O2 | 2.932 | 4 | 0.076 | 1.47 | 1.47 |
| K2–Ir | 3.245 | 4 | 0.089 | 1.46 | 1.78 |
| K3–Ir | 3.279 | 4 | 0.084 | 1.48 | 1.80 |
| K1–K1 | 3.574 | 2 | 0.017 | 1.79 | 1.79 |
| K1–K3 | 3.653 | 4 | 0.019 | 1.83 | 1.83 |
| K1–K2 | 3.820 | 4 | 0.012 | 1.91 | 1.91 |

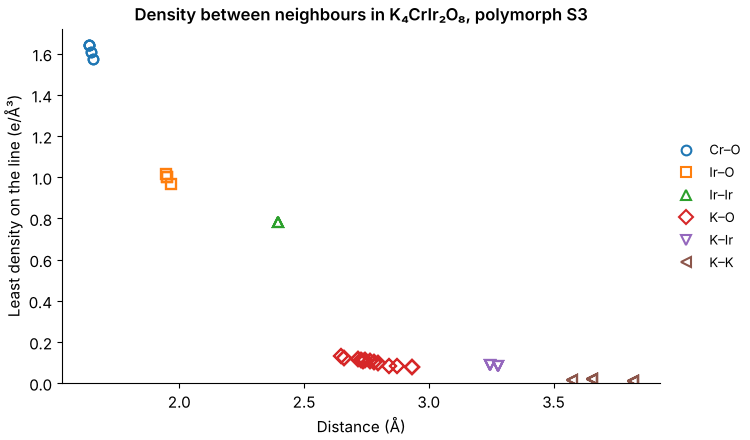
The least electron density on the straight line between each pair of neighbours, against their distance.

This is the density in e/Å³ along the densest contact of each pair of elements, against the share of the way from the first atom to the second.

| Share | Cr–O, 1.64 Å | Ir–O, 1.95 Å | Ir–Ir, 2.39 Å | K–O, 2.65 Å | K–Ir, 3.25 Å | K–K, 3.65 Å |
| --- | --- | --- | --- | --- | --- | --- |
| 0.15 | 25.2 | 97 | 38.7 | 5 | 3.93 | 3.37 |
| 0.20 | 15.7 | 27.5 | 13.6 | 3.53 | 2.34 | 1.66 |
| 0.25 | 11.3 | 12.5 | 6.64 | 2.22 | 1.12 | 0.671 |
| 0.30 | 7.2 | 6.68 | 3.31 | 1.21 | 0.49 | 0.255 |
| 0.35 | 4.34 | 3.62 | 1.78 | 0.62 | 0.218 | 0.0982 |
| 0.40 | 2.72 | 2.04 | 1.12 | 0.319 | 0.115 | 0.042 |
| 0.45 | 1.93 | 1.32 | 0.859 | 0.181 | 0.0886 | 0.0233 |
| 0.50 | 1.65 | 1.04 | 0.785 | 0.135 | 0.104 | 0.0191 |
| 0.55 | 1.71 | 1.04 | 0.859 | 0.152 | 0.155 | 0.0236 |
| 0.60 | 2.02 | 1.23 | 1.12 | 0.23 | 0.256 | 0.0427 |
| 0.65 | 2.57 | 1.63 | 1.78 | 0.394 | 0.464 | 0.0994 |
| 0.70 | 3.4 | 2.29 | 3.31 | 0.725 | 0.922 | 0.257 |
| 0.75 | 4.51 | 3.3 | 6.64 | 1.38 | 2.07 | 0.673 |
| 0.80 | 5.84 | 4.7 | 13.6 | 2.58 | 5.11 | 1.66 |
| 0.85 | 8.03 | 6.49 | 38.8 | 4.6 | 13 | 3.37 |

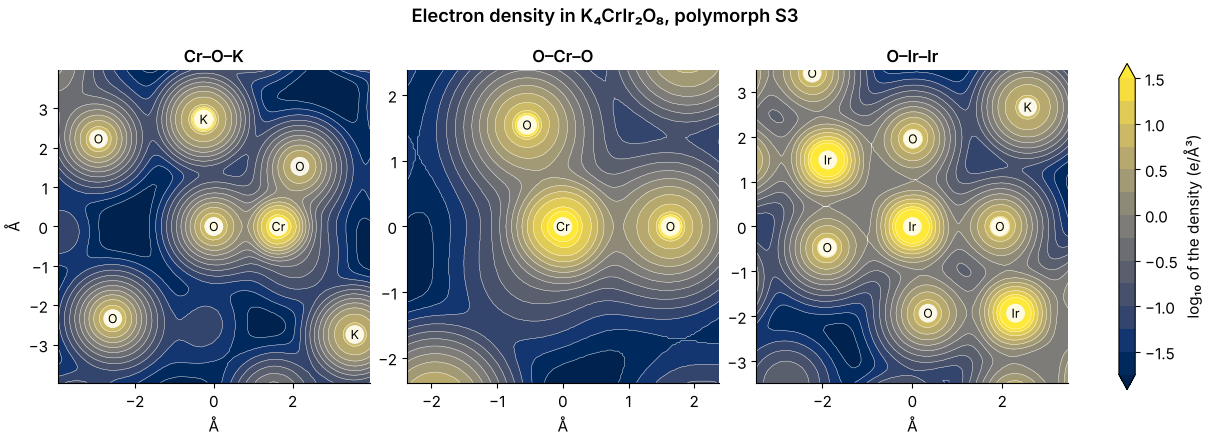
The density of all electrons in planes through Cr–O–K, O–Cr–O and O–Ir–Ir, with contours a quarter of a decade apart. Atoms within 0.35 Å of a plane are labelled.

The electron localisation function, ELF, is near 1 where electrons pair, 0.5 in a uniform gas, and near 0 between closed shells. It was found from the smooth valence orbitals, as the mean of the two spins', on a grid of 48×48×70 points, so it is only qualitative near a nucleus, and means nothing inside the cores. These are its values along the same lines.

| Share | Cr–O | Ir–O | Ir–Ir | K–O | K–Ir | K–K |
| --- | --- | --- | --- | --- | --- | --- |
| 0.25 | 0.68 | 0.77 | 0.71 | 0.87 | 0.85 | 0.82 |
| 0.30 | 0.65 | 0.67 | 0.57 | 0.85 | 0.69 | 0.62 |
| 0.35 | 0.55 | 0.51 | 0.43 | 0.74 | 0.29 | 0.24 |
| 0.40 | 0.41 | 0.33 | 0.37 | 0.40 | 0.06 | 0.04 |
| 0.45 | 0.31 | 0.23 | 0.38 | 0.10 | 0.04 | 0.01 |
| 0.50 | 0.33 | 0.24 | 0.39 | 0.04 | 0.09 | 0.01 |
| 0.55 | 0.47 | 0.39 | 0.38 | 0.08 | 0.22 | 0.01 |
| 0.60 | 0.66 | 0.63 | 0.37 | 0.33 | 0.32 | 0.04 |
| 0.65 | 0.76 | 0.79 | 0.43 | 0.64 | 0.38 | 0.24 |
| 0.70 | 0.78 | 0.83 | 0.57 | 0.79 | 0.44 | 0.62 |
| 0.75 | 0.72 | 0.81 | 0.71 | 0.84 | 0.54 | 0.82 |

| Pair | Mean ELF where the density is least |
| --- | --- |
| Cr–O | 0.34 |
| Ir–O | 0.30 |
| Ir–Ir | 0.39 |
| K–O | 0.03 |
| K–Ir | 0.03 |
| K–K | 0.00 |

Its maxima above 0.6 that lie over 0.45 Å from every nucleus mark bonding pairs, lone pairs, or the closed outer shell of an anion or a cation. One this close to a heavy atom can lie inside its core. In a void with almost no density the function is unreliable. Those over 0.5 Å beyond the nearest atom's covalent radius aren't listed. This is the highest beside each site.

| Nearest site | ELF | Fractional position | Distance (Å) | Next nearest | Its distance (Å) |
| --- | --- | --- | --- | --- | --- |
| O1 | 0.89 | 0.375 0.625 0.186 | 0.59 | Ir | 2.28 |
| K1 | 0.88 | 0.271 0.042 0.686 | 0.67 | O4 | 2.27 |
| O2 | 0.88 | 0.042 0.438 0.171 | 0.59 | K1 | 2.27 |
| K2 | 0.88 | 0.229 0.583 0.757 | 0.69 | O1 | 2.47 |
| K3 | 0.88 | 0.750 0.875 0.757 | 0.69 | O5 | 2.25 |
| O5 | 0.86 | 0.479 0.792 0.386 | 0.59 | Cr | 2.09 |
| O4 | 0.86 | 0.521 0.167 0.329 | 0.57 | Cr | 2.12 |
| O3 | 0.86 | 0.104 0.625 0.557 | 0.61 | Cr | 2.08 |
| Cr | 0.78 | 0.333 0.729 0.529 | 0.47 | O3 | 1.49 |

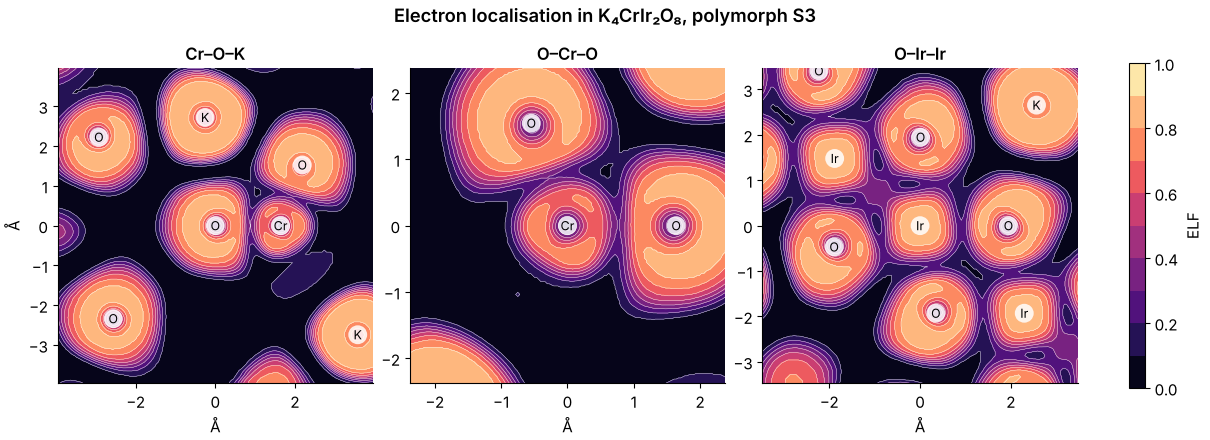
The electron localisation function of the valence electrons in planes through Cr–O–K, O–Cr–O and O–Ir–Ir. Atoms within 0.35 Å of a plane are labelled, and values inside their cores mean nothing. Any specks or ragged edges where the density is low are numerical noise.

VASP averages an electron's electrostatic energy in the smooth density over a small sphere round each nucleus. Between atoms of one element, a lower energy tends to bind the core electrons more tightly. It isn't a core level, which also feels exchange and correlation, and the true shape of the atom's own shells inside its sphere. So calculated core levels can split by more or less. These are VASP's values in eV, with the atoms in order of atomic number.

```
 average (electrostatic) potential at core
       1-121.3915       2-121.1916       3-121.3915       4-121.1916       5-121.3915
       6-121.1916       7-121.3915       8-121.1916       9-121.3109      10-121.3730
      11-121.3672      12-121.3730      13-121.3109      14-121.3672      15-121.3672
      16-121.3672      17 -82.7404      18 -82.7404      19 -82.7404      20 -82.7404
      21 -82.6728      22 -82.6728      23 -82.3304      24 -82.3304      25-103.1230
      26-103.1230      27 -99.4085      28 -99.4085      29 -99.4085      30 -99.4085
```

| Site | Energy at the core (eV) | Below the element's mean (eV) | Madelung potential of the Bader charges (V) | Of the nominal charges (V) |
| --- | --- | --- | --- | --- |
| K1 | -82.740 | +0.12 | -8.37 | -18.25 |
| K2 | -82.673 | +0.05 | -7.11 | -6.65 |
| K3 | -82.330 | -0.29 | -7.77 | -8.43 |
| Cr | -103.123 | 0.00 | -24.74 | -59.36 |
| Ir | -99.409 | 0.00 | -12.52 | -24.44 |
| O1 | -121.391 | +0.07 | +10.00 | +32.49 |
| O2 | -121.192 | -0.13 | +10.19 | +33.02 |
| O3 | -121.311 | -0.01 | +11.79 | +12.39 |
| O4 | -121.373 | +0.05 | +12.09 | +15.92 |
| O5 | -121.367 | +0.04 | +11.43 | +12.93 |

The Madelung potentials are Ewald sums over point charges at the other nuclei. A higher one binds electrons more tightly, but it leaves out the atom's own charge and the shapes of its neighbours, so it need not follow small shifts. Their energy, E = ½ Σ qV, is -6.40 eV per atom with the Bader charges and -28.50 with the nominal ones.

## Thermal expansion and heat capacity of polymorph S3

The phonons here are calculated in the learned interatomic potential that was used for the structure search.

A harmonic crystal doesn't expand. A real one does because its frequencies change with strain, so that straining it can lower the phonons' free energy at the cost of some elastic energy. Two routes are taken. The first expands to first order about the static structure, which gives every direction. The second finds the least of the free energy over several volumes, which also gives the bulk modulus against temperature, but it keeps the static shape of the cell at each volume. Neither includes the change of frequency that the phonons' own amplitudes bring.

### Polymorph S3

The structure (C2/m, 30 atoms) was taken from DFT and relaxed again in the learned potential, since phonons need a structure at rest in the forces that are used. Its volume went from 17.872 to 17.989 Å³ per atom, a change of 0.7%, and the furthest that an atom moved within the cell was 0.058 Å. The conventional cell is then a = 10.816, b = 9.564 and c = 11.557 Å, with α = 90.0°, β = 115.5° and γ = 90.0°.

The force constants come from moving each of the 30 atoms of the primitive cell by ±0.02 Å along three axes, in a supercell of 2460 atoms whose shortest repeat is 36.4 Å. On a mesh of 10×10×6 wave vectors, which avoids Γ, the frequencies reach 28.05 THz and average 9.37 THz. The lowest is 0.08 THz, so none is imaginary.

The mesh's modes are spread as follows, per atom of the crystal. Each mode is divided among the elements by their shares of its kinetic energy.

| Frequency (THz) | All | O | K | Cr | Ir |
| --- | --- | --- | --- | --- | --- |
| 0.00 to 0.94 | 0.0489 | 0.0088 | 0.0094 | 0.0033 | 0.0273 |
| 0.94 to 1.87 | 0.1779 | 0.0406 | 0.0448 | 0.0219 | 0.0705 |
| 1.87 to 2.81 | 0.2976 | 0.0575 | 0.1639 | 0.0280 | 0.0482 |
| 2.81 to 3.74 | 0.2496 | 0.0537 | 0.1403 | 0.0113 | 0.0443 |
| 3.74 to 4.68 | 0.3653 | 0.0988 | 0.2063 | 0.0041 | 0.0561 |
| 4.68 to 5.61 | 0.3238 | 0.0846 | 0.1791 | 0.0162 | 0.0439 |
| 5.61 to 6.55 | 0.1583 | 0.0971 | 0.0500 | 0.0082 | 0.0030 |
| 6.55 to 7.48 | 0.0387 | 0.0193 | 0.0015 | 0.0000 | 0.0179 |
| 7.48 to 8.42 | 0.1300 | 0.0871 | 0.0029 | 0.0000 | 0.0400 |
| 8.42 to 9.35 | 0.0333 | 0.0210 | 0.0001 | 0.0000 | 0.0122 |
| 9.35 to 10.29 | 0.0433 | 0.0379 | 0.0002 | 0.0000 | 0.0052 |
| 10.29 to 11.22 | 0.1333 | 0.1316 | 0.0005 | 0.0012 | 0.0000 |
| 11.22 to 12.16 | 0.1607 | 0.1302 | 0.0003 | 0.0301 | 0.0000 |
| 12.16 to 13.09 | 0.0493 | 0.0416 | 0.0001 | 0.0074 | 0.0003 |
| 13.09 to 14.03 | 0.0756 | 0.0719 | 0.0001 | 0.0000 | 0.0035 |
| 14.03 to 14.96 | 0.0898 | 0.0857 | 0.0001 | 0.0000 | 0.0039 |
| 14.96 to 15.90 | 0.0229 | 0.0216 | 0.0000 | 0.0000 | 0.0013 |
| 15.90 to 16.83 | 0.0382 | 0.0346 | 0.0000 | 0.0000 | 0.0035 |
| 16.83 to 17.77 | 0.0673 | 0.0634 | 0.0000 | 0.0000 | 0.0038 |
| 17.77 to 18.70 | 0.0676 | 0.0638 | 0.0000 | 0.0000 | 0.0037 |
| 18.70 to 19.64 | 0.0287 | 0.0263 | 0.0000 | 0.0000 | 0.0024 |
| 19.64 to 20.57 | 0.0124 | 0.0110 | 0.0000 | 0.0000 | 0.0014 |
| 20.57 to 21.51 | 0.0923 | 0.0879 | 0.0000 | 0.0001 | 0.0042 |
| 21.51 to 22.44 | 0.0281 | 0.0247 | 0.0000 | 0.0001 | 0.0033 |
| 22.44 to 23.38 | 0.0004 | 0.0004 | 0.0000 | 0.0000 | 0.0001 |
| 25.25 to 26.18 | 0.0667 | 0.0636 | 0.0000 | 0.0031 | 0.0000 |
| 26.18 to 27.12 | 0.0839 | 0.0578 | 0.0000 | 0.0260 | 0.0000 |
| 27.12 to 28.05 | 0.1161 | 0.0772 | 0.0001 | 0.0388 | 0.0000 |

#### Heat capacity and entropy

With x = hν/kT, a mode adds k·x²eˣ/(eˣ − 1)² to the heat capacity, k[x/(eˣ − 1) − ln(1 − e⁻ˣ)] to the entropy, and hν/2 + kT ln(1 − e⁻ˣ) to the free energy. These are averaged over the mesh, and given per atom. The mean square frequency is 147.09 THz², which corresponds to a Debye temperature of (h/k)·√(5⟨ν²⟩/3) = 751 K.

| T (K) | Free energy (meV) | Energy (meV) | Entropy (k) | Cv (k) | Cv (J/(g K)) |
| --- | --- | --- | --- | --- | --- |
| 0 | 58.13 | 58.13 | 0.0000 | 0.0000 | 0.0000 |
| 30 | 57.99 | 58.43 | 0.1681 | 0.3334 | 0.0577 |
| 40 | 57.80 | 58.80 | 0.2902 | 0.5253 | 0.0909 |
| 50 | 57.49 | 59.33 | 0.4277 | 0.7117 | 0.1231 |
| 75 | 56.18 | 61.30 | 0.7930 | 1.0953 | 0.1895 |
| 100 | 54.08 | 63.98 | 1.1484 | 1.3761 | 0.2381 |
| 125 | 51.25 | 67.19 | 1.4798 | 1.5938 | 0.2758 |
| 150 | 47.72 | 70.82 | 1.7866 | 1.7712 | 0.3064 |
| 200 | 38.81 | 79.07 | 2.3359 | 2.0460 | 0.3540 |
| 250 | 27.69 | 88.34 | 2.8152 | 2.2478 | 0.3889 |
| 300 | 14.63 | 98.37 | 3.2390 | 2.3988 | 0.4150 |
| 350 | −0.15 | 108.96 | 3.6178 | 2.5128 | 0.4348 |
| 400 | −16.49 | 119.98 | 3.9592 | 2.5998 | 0.4498 |
| 450 | −34.23 | 131.34 | 4.2695 | 2.6670 | 0.4614 |
| 500 | −53.24 | 142.95 | 4.5533 | 2.7195 | 0.4705 |
| 600 | −94.70 | 166.73 | 5.0563 | 2.7944 | 0.4835 |
| 700 | −140.19 | 191.03 | 5.4910 | 2.8437 | 0.4920 |
| 800 | −189.19 | 215.69 | 5.8730 | 2.8776 | 0.4979 |
| 900 | −241.29 | 240.60 | 6.2134 | 2.9017 | 0.5021 |
| 1000 | −296.18 | 265.69 | 6.5201 | 2.9194 | 0.5051 |

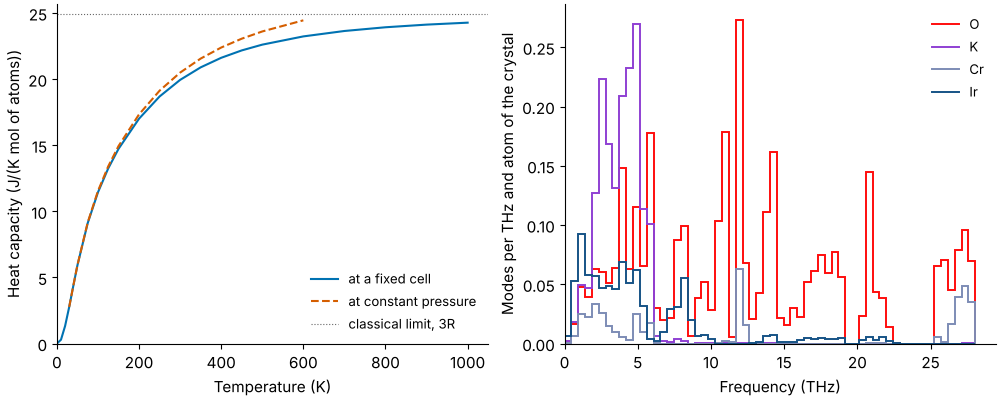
The lattice's heat capacity in S3 (left), and the density of the phonons from which it comes, divided among the elements by their shares of each mode's kinetic energy (right). The curve at constant pressure ends before the strain from warming passes 1.7% in the mean or 3% in one direction.

#### Stiffness

The cell was strained by ±0.6% in each of the six Voigt directions, with shears as engineering strains, and its atoms were relaxed each time. x, y and z are the Cartesian axes in which the conventional cell's unit vectors are a = (1.000, 0.000, 0.000), b = (0.000, 1.000, 0.000), c = (−0.430, 0.000, 0.903). Stresses are in GPa, and positive in tension.

| Strain | xx | yy | zz | yz | xz | xy | Energy (meV/atom) | Largest shift (Å) |
| --- | --- | --- | --- | --- | --- | --- | --- | --- |
| +xx | 0.949 | 0.026 | 0.106 | 0.000 | 0.030 | 0.000 | 0.322 | 0.023 |
| −xx | −0.984 | −0.027 | −0.112 | 0.000 | −0.035 | 0.000 | 0.330 | 0.023 |
| +yy | 0.026 | 0.177 | 0.114 | 0.000 | 0.033 | 0.000 | 0.060 | 0.011 |
| −yy | −0.028 | −0.183 | −0.119 | 0.000 | −0.035 | 0.000 | 0.061 | 0.011 |
| +zz | 0.105 | 0.113 | 0.362 | 0.000 | 0.000 | 0.000 | 0.123 | 0.011 |
| −zz | −0.113 | −0.121 | −0.377 | 0.000 | −0.001 | 0.000 | 0.126 | 0.010 |
| +yz | −0.001 | 0.000 | 0.000 | 0.063 | 0.000 | 0.021 | 0.021 | 0.006 |
| −yz | −0.001 | 0.000 | 0.000 | −0.063 | 0.000 | −0.021 | 0.021 | 0.006 |
| +xz | 0.032 | 0.032 | −0.002 | 0.000 | 0.080 | 0.000 | 0.027 | 0.009 |
| −xz | −0.033 | −0.035 | −0.003 | 0.000 | −0.081 | 0.000 | 0.027 | 0.009 |
| +xy | 0.000 | −0.001 | 0.000 | 0.021 | 0.000 | 0.020 | 0.007 | 0.008 |
| −xy | 0.000 | −0.001 | 0.000 | −0.021 | 0.000 | −0.020 | 0.007 | 0.008 |

Each column of the stiffness is the difference between two such stresses over 0.012. So C₁₁ = (0.949 − (−0.984))/0.012 = 161.1 GPa. Making the matrix symmetric and giving it the relaxed structure's symmetry changes no entry by more than 0.1 GPa.

| C (GPa) | xx | yy | zz | yz | xz | xy |
| --- | --- | --- | --- | --- | --- | --- |
| xx | 161.1 | 4.5 | 18.2 | 0.0 | 5.4 | 0.0 |
| yy | 4.5 | 30.0 | 19.5 | 0.0 | 5.6 | 0.0 |
| zz | 18.2 | 19.5 | 61.6 | 0.0 | 0.1 | 0.0 |
| yz | 0.0 | 0.0 | 0.0 | 10.5 | 0.0 | 3.5 |
| xz | 5.4 | 5.6 | 0.1 | 0.0 | 13.4 | 0.0 |
| xy | 0.0 | 0.0 | 0.0 | 3.5 | 0.0 | 3.4 |

Its least eigenvalue is 1.9 GPa, so it resists every strain. Its inverse is the compliance S, and one over the sum of S's upper left nine entries is the static bulk modulus under even pressure, 23.6 GPa.

#### Grüneisen parameters

The force constants were calculated again in each of the twelve strained cells. A mode with eigenvector e and angular frequency ω then has γᵢ = −⟨e|∂D/∂εᵢ|e⟩/(2ω²) = −∂ln ω/∂εᵢ, where D is the dynamical matrix, and its volume parameter is the mean of γ along x, y and z. The optical modes at Γ are these. Each tensor is given the relaxed structure's symmetry, since a supercell can have less. Modes within 0.005 THz share their mean. No separate long-range electric term is added to the phonons, so the splitting of longitudinal from transverse optical modes is missing at Γ and rough near it.

| Mode | THz | Mostly | γ xx | γ yy | γ zz | γ volume |
| --- | --- | --- | --- | --- | --- | --- |
| 4 | 1.15 | O 29% | 6.10 | 4.71 | 4.18 | 5.00 |
| 5 | 1.30 | Ir 46% | −2.61 | 1.23 | 0.63 | −0.25 |
| 6 | 1.44 | O 28% | 0.82 | −0.37 | −0.47 | −0.01 |
| 7 | 1.91 | Ir 63% | −4.43 | 2.37 | 3.17 | 0.37 |
| 8 | 2.04 | O 50% | 0.58 | 0.33 | −0.02 | 0.30 |
| 9 | 2.10 | K 59% | 0.70 | 1.81 | 3.34 | 1.95 |
| 10 | 2.32 | K 52% | 1.11 | 0.22 | 0.78 | 0.70 |
| 11 | 2.33 | K 51% | 2.64 | 1.43 | 0.47 | 1.51 |
| 12 | 2.40 | K 63% | 3.51 | 1.47 | 2.59 | 2.52 |
| 13 | 2.54 | K 49% | 1.64 | 1.14 | 2.08 | 1.62 |
| 14 | 2.63 | K 65% | 3.29 | 2.19 | 3.42 | 2.97 |
| 15 | 2.68 | K 42% | 2.07 | 1.83 | 2.71 | 2.20 |
| 16 | 2.80 | K 73% | −0.11 | 1.47 | 1.53 | 0.97 |
| 17 | 2.82 | K 64% | 2.10 | 0.72 | 0.99 | 1.27 |
| 18 | 2.86 | K 62% | 2.45 | 1.74 | 1.72 | 1.97 |
| 19 | 2.93 | K 48% | 1.58 | 1.15 | 2.30 | 1.68 |
| 20 | 3.05 | Ir 31% | −0.52 | 0.71 | 2.51 | 0.90 |
| 21 | 3.25 | K 57% | 1.49 | 0.38 | 0.92 | 0.93 |
| 22 | 3.35 | K 67% | 1.35 | 0.74 | 2.50 | 1.53 |
| 23 | 3.35 | K 78% | 1.35 | 0.74 | 2.50 | 1.53 |
| 24 | 3.89 | O 89% | 0.79 | 1.88 | 1.51 | 1.39 |
| 25 | 3.93 | Ir 73% | −0.46 | 1.37 | 0.25 | 0.39 |
| 26 | 4.00 | K 56% | 1.87 | 2.19 | 6.18 | 3.41 |
| 27 | 4.02 | K 68% | 1.19 | 2.30 | 4.81 | 2.76 |
| 28 | 4.18 | K 74% | 1.01 | 1.77 | 2.28 | 1.69 |
| 29 | 4.28 | K 88% | 0.90 | 1.72 | 3.45 | 2.02 |
| 30 | 4.36 | K 71% | 0.76 | 1.96 | 1.53 | 1.42 |
| 31 | 4.39 | K 62% | 0.19 | 2.03 | 1.34 | 1.19 |
| 32 | 4.42 | K 95% | −0.07 | 2.19 | 1.44 | 1.19 |
| 33 | 4.53 | K 95% | 1.56 | 1.12 | 3.04 | 1.90 |
| 34 | 4.56 | O 47% | 0.23 | 2.60 | 2.34 | 1.72 |
| 35 | 4.79 | K 88% | 0.88 | 1.74 | 1.91 | 1.51 |
| 36 | 4.86 | K 59% | 0.79 | 1.74 | 1.67 | 1.40 |
| 37 | 4.95 | K 61% | 0.56 | 1.92 | 1.82 | 1.44 |
| 38 | 5.01 | K 60% | 0.39 | 1.48 | 1.30 | 1.06 |
| 39 | 5.01 | Ir 46% | 0.39 | 1.48 | 1.30 | 1.06 |
| 40 | 5.02 | K 54% | −0.15 | 2.48 | 0.49 | 0.94 |
| 41 | 5.12 | K 54% | 0.98 | 1.87 | 2.85 | 1.90 |
| 42 | 5.44 | O 90% | 0.70 | 1.53 | −0.22 | 0.67 |
| 43 | 5.48 | K 69% | 1.29 | 1.16 | 1.59 | 1.35 |
| 44 | 5.49 | Ir 80% | −0.56 | 0.47 | 0.83 | 0.25 |
| 45 | 5.66 | O 86% | −0.09 | 2.30 | 1.87 | 1.36 |
| 46 | 5.69 | K 50% | 1.22 | 1.21 | 2.38 | 1.60 |
| 47 | 5.74 | K 51% | 1.23 | 1.13 | 2.34 | 1.57 |
| 48 | 5.77 | O 80% | 1.11 | 2.28 | 2.57 | 1.98 |
| 49 | 6.23 | O 70% | −2.04 | 1.81 | 1.48 | 0.42 |
| 50 | 7.00 | Ir 88% | 4.77 | 0.05 | 0.20 | 1.68 |
| 51 | 7.53 | O 97% | −0.23 | 0.76 | 0.48 | 0.33 |
| 52 | 8.15 | O 82% | −1.79 | 0.68 | 0.49 | −0.21 |
| 53 | 8.39 | O 97% | 0.14 | 0.57 | 0.38 | 0.37 |
| 54 | 8.45 | Ir 89% | 1.33 | 0.14 | 0.24 | 0.57 |
| 55 | 8.90 | O 85% | 0.87 | 0.47 | 0.14 | 0.49 |
| 56 | 9.83 | O 87% | 0.05 | 0.50 | 0.13 | 0.23 |
| 57 | 10.53 | O 99% | −0.13 | 0.32 | 0.14 | 0.11 |
| 58 | 10.91 | O 99% | −0.01 | 0.27 | 0.15 | 0.14 |
| 59 | 10.93 | O 98% | 0.31 | 0.33 | 0.54 | 0.39 |
| 60 | 10.97 | O 98% | 0.29 | 0.29 | 0.50 | 0.36 |
| 61 | 11.67 | O 81% | 0.03 | 0.06 | 0.27 | 0.12 |
| 62 | 12.01 | O 80% | −0.12 | 0.18 | 0.09 | 0.05 |
| 63 | 12.03 | O 80% | 0.03 | 0.17 | 0.26 | 0.15 |
| 64 | 12.03 | O 82% | 0.03 | 0.17 | 0.26 | 0.15 |
| 65 | 12.11 | O 80% | 0.07 | 0.14 | 0.20 | 0.14 |
| 66 | 12.33 | O 82% | 0.30 | 0.22 | 0.34 | 0.29 |
| 67 | 12.99 | O 97% | 1.77 | 0.32 | 0.42 | 0.84 |
| 68 | 13.59 | O 98% | 1.97 | 0.16 | 0.60 | 0.91 |
| 69 | 13.86 | O 90% | 1.33 | −0.01 | 0.38 | 0.57 |
| 70 | 14.31 | O 97% | 0.87 | 0.02 | 0.37 | 0.42 |
| 71 | 14.40 | O 98% | 1.75 | 0.06 | 0.36 | 0.72 |
| 72 | 15.85 | O 99% | 2.71 | −0.03 | 0.58 | 1.09 |
| 73 | 16.16 | O 83% | 2.05 | 0.05 | 0.40 | 0.83 |
| 74 | 17.23 | O 94% | 1.89 | 0.08 | 0.36 | 0.78 |
| 75 | 17.64 | O 95% | 1.12 | 0.13 | 0.41 | 0.55 |
| 76 | 17.94 | O 93% | 1.18 | 0.18 | 0.39 | 0.58 |
| 77 | 18.47 | O 96% | 2.28 | 0.07 | 0.29 | 0.88 |
| 78 | 18.80 | O 91% | 2.12 | 0.11 | 0.27 | 0.83 |
| 79 | 20.30 | O 89% | 0.92 | −0.09 | 0.42 | 0.41 |
| 80 | 20.77 | O 98% | 0.25 | −0.08 | 0.43 | 0.20 |
| 81 | 21.58 | O 99% | 0.39 | 0.00 | 0.36 | 0.25 |
| 82 | 22.01 | O 87% | 0.97 | −0.06 | 0.29 | 0.40 |
| 83 | 25.54 | O 91% | 0.03 | −0.02 | −0.05 | −0.01 |
| 84 | 25.72 | O 99% | 0.11 | 0.04 | 0.09 | 0.08 |
| 85 | 26.52 | O 74% | 0.05 | 0.11 | 0.23 | 0.13 |
| 86 | 26.90 | O 67% | 0.11 | 0.00 | 0.06 | 0.06 |
| 87 | 27.08 | O 66% | 0.20 | 0.09 | 0.34 | 0.21 |
| 88 | 27.25 | O 66% | −0.01 | 0.08 | 0.20 | 0.09 |
| 89 | 27.59 | O 66% | 0.04 | 0.13 | 0.21 | 0.13 |
| 90 | 27.71 | O 67% | 0.17 | 0.12 | 0.23 | 0.17 |

Over the whole mesh, with the branches numbered by frequency at each wave vector:

| Branch | Range (THz) | Mean γ | Its standard deviation | Heat capacity at 300 K (k) | Mostly |
| --- | --- | --- | --- | --- | --- |
| 1 | 0.08 to 1.00 | 0.49 | 1.79 | 0.996 | Ir 59% |
| 2 | 0.18 to 1.15 | 1.11 | 0.75 | 0.998 | Ir 47% |
| 3 | 0.30 to 1.35 | 1.43 | 0.96 | 0.997 | Ir 41% |
| 4 | 1.00 to 1.48 | 1.51 | 1.12 | 0.996 | Ir 45% |
| 5 | 1.20 to 1.69 | 1.43 | 1.03 | 0.996 | Ir 39% |
| 6 | 1.30 to 1.92 | 1.29 | 0.87 | 0.995 | Ir 36% |
| 7 | 1.40 to 2.05 | 1.35 | 0.95 | 0.993 | K 31% |
| 8 | 1.52 to 2.20 | 1.22 | 0.86 | 0.992 | K 40% |
| 9 | 1.88 to 2.29 | 1.67 | 0.62 | 0.990 | K 47% |
| 10 | 2.02 to 2.42 | 1.51 | 0.54 | 0.990 | K 49% |
| 11 | 2.09 to 2.53 | 1.43 | 0.56 | 0.989 | K 50% |
| 12 | 2.24 to 2.60 | 1.56 | 0.42 | 0.988 | K 55% |
| 13 | 2.40 to 2.65 | 1.64 | 0.56 | 0.987 | K 65% |
| 14 | 2.47 to 2.74 | 1.64 | 0.51 | 0.985 | K 66% |
| 15 | 2.57 to 2.84 | 1.66 | 0.53 | 0.985 | K 65% |
| 16 | 2.65 to 2.91 | 1.77 | 0.48 | 0.984 | K 65% |
| 17 | 2.73 to 3.06 | 1.49 | 0.54 | 0.982 | K 60% |
| 18 | 2.84 to 3.14 | 1.57 | 0.38 | 0.981 | K 58% |
| 19 | 2.93 to 3.30 | 1.52 | 0.35 | 0.979 | K 60% |
| 20 | 3.02 to 3.50 | 1.31 | 0.35 | 0.978 | K 53% |
| 21 | 3.12 to 3.65 | 1.35 | 0.32 | 0.976 | K 52% |
| 22 | 3.18 to 3.75 | 1.33 | 0.31 | 0.974 | K 54% |
| 23 | 3.35 to 3.82 | 1.32 | 0.29 | 0.973 | K 58% |
| 24 | 3.55 to 3.94 | 1.16 | 0.49 | 0.970 | K 39% |
| 25 | 3.77 to 3.96 | 1.70 | 0.43 | 0.969 | K 41% |
| 26 | 3.85 to 4.03 | 1.78 | 0.59 | 0.968 | K 44% |
| 27 | 3.94 to 4.11 | 2.00 | 0.61 | 0.966 | K 46% |
| 28 | 4.02 to 4.21 | 1.79 | 0.42 | 0.965 | K 55% |
| 29 | 4.08 to 4.28 | 1.81 | 0.43 | 0.964 | K 63% |
| 30 | 4.13 to 4.42 | 1.63 | 0.33 | 0.963 | K 62% |
| 31 | 4.21 to 4.49 | 1.39 | 0.17 | 0.961 | K 68% |
| 32 | 4.27 to 4.54 | 1.48 | 0.20 | 0.959 | K 67% |
| 33 | 4.41 to 4.60 | 1.59 | 0.20 | 0.958 | K 71% |
| 34 | 4.52 to 4.77 | 1.54 | 0.23 | 0.956 | K 61% |
| 35 | 4.58 to 4.82 | 1.49 | 0.22 | 0.954 | K 65% |
| 36 | 4.65 to 4.90 | 1.52 | 0.20 | 0.952 | K 58% |
| 37 | 4.74 to 4.98 | 1.54 | 0.24 | 0.951 | K 58% |
| 38 | 4.77 to 5.05 | 1.33 | 0.30 | 0.950 | K 52% |
| 39 | 4.83 to 5.12 | 1.31 | 0.29 | 0.949 | K 55% |
| 40 | 4.93 to 5.24 | 1.25 | 0.30 | 0.947 | K 53% |
| 41 | 5.00 to 5.27 | 1.27 | 0.28 | 0.946 | K 52% |
| 42 | 5.06 to 5.45 | 1.25 | 0.53 | 0.944 | K 45% |
| 43 | 5.17 to 5.49 | 1.04 | 0.35 | 0.942 | K 45% |
| 44 | 5.28 to 5.65 | 1.19 | 0.24 | 0.938 | K 68% |
| 45 | 5.62 to 5.73 | 1.55 | 0.12 | 0.934 | O 56% |
| 46 | 5.65 to 5.79 | 1.57 | 0.08 | 0.933 | O 55% |
| 47 | 5.68 to 5.80 | 1.51 | 0.10 | 0.933 | O 50% |
| 48 | 5.75 to 5.84 | 1.82 | 0.13 | 0.931 | O 74% |
| 49 | 5.97 to 7.02 | 0.09 | 0.16 | 0.916 | O 79% |
| 50 | 7.00 to 7.55 | 0.93 | 0.66 | 0.895 | Ir 67% |
| 51 | 7.50 to 7.98 | 0.50 | 0.32 | 0.884 | O 66% |
| 52 | 7.76 to 8.16 | 0.19 | 0.33 | 0.876 | O 80% |
| 53 | 8.03 to 8.39 | 0.42 | 0.11 | 0.866 | O 87% |
| 54 | 8.04 to 8.46 | 0.58 | 0.11 | 0.865 | Ir 70% |
| 55 | 8.82 to 9.54 | 0.34 | 0.07 | 0.838 | O 86% |
| 56 | 9.57 to 9.97 | 0.24 | 0.01 | 0.819 | O 88% |
| 57 | 10.53 to 10.64 | 0.10 | 0.01 | 0.792 | O 99% |
| 58 | 10.66 to 10.91 | 0.12 | 0.02 | 0.785 | O 99% |
| 59 | 10.80 to 10.93 | 0.36 | 0.01 | 0.782 | O 98% |
| 60 | 10.98 to 11.16 | 0.39 | 0.02 | 0.776 | O 98% |
| 61 | 11.67 to 11.80 | 0.12 | 0.01 | 0.751 | O 80% |
| 62 | 11.96 to 12.01 | 0.08 | 0.02 | 0.743 | O 82% |
| 63 | 11.97 to 12.06 | 0.14 | 0.03 | 0.742 | O 81% |
| 64 | 12.03 to 12.09 | 0.12 | 0.04 | 0.739 | O 81% |
| 65 | 12.06 to 12.19 | 0.20 | 0.05 | 0.738 | O 81% |
| 66 | 12.21 to 12.33 | 0.26 | 0.01 | 0.733 | O 81% |
| 67 | 12.99 to 13.79 | 0.84 | 0.02 | 0.695 | O 97% |
| 68 | 13.46 to 14.04 | 0.86 | 0.10 | 0.677 | O 97% |
| 69 | 13.85 to 14.12 | 0.59 | 0.08 | 0.670 | O 92% |
| 70 | 14.11 to 14.31 | 0.54 | 0.15 | 0.661 | O 96% |
| 71 | 14.18 to 14.53 | 0.72 | 0.15 | 0.656 | O 96% |
| 72 | 14.58 to 15.96 | 1.01 | 0.03 | 0.619 | O 94% |
| 73 | 16.17 to 16.81 | 0.83 | 0.02 | 0.577 | O 90% |
| 74 | 16.81 to 17.23 | 0.74 | 0.03 | 0.557 | O 94% |
| 75 | 17.59 to 17.78 | 0.60 | 0.05 | 0.534 | O 94% |
| 76 | 17.73 to 17.93 | 0.57 | 0.03 | 0.529 | O 94% |
| 77 | 18.46 to 18.66 | 0.87 | 0.01 | 0.504 | O 95% |
| 78 | 18.67 to 18.85 | 0.84 | 0.01 | 0.496 | O 92% |
| 79 | 20.31 to 20.86 | 0.33 | 0.11 | 0.433 | O 92% |
| 80 | 20.73 to 21.17 | 0.24 | 0.07 | 0.426 | O 97% |
| 81 | 20.90 to 21.52 | 0.28 | 0.09 | 0.419 | O 95% |
| 82 | 21.34 to 22.56 | 0.41 | 0.01 | 0.395 | O 88% |
| 83 | 25.51 to 25.66 | 0.01 | 0.02 | 0.289 | O 92% |
| 84 | 25.72 to 25.77 | 0.08 | 0.01 | 0.285 | O 99% |
| 85 | 26.27 to 26.68 | 0.11 | 0.01 | 0.267 | O 73% |
| 86 | 26.86 to 27.09 | 0.14 | 0.05 | 0.256 | O 67% |
| 87 | 27.05 to 27.29 | 0.14 | 0.04 | 0.252 | O 66% |
| 88 | 27.18 to 27.53 | 0.13 | 0.03 | 0.246 | O 66% |
| 89 | 27.47 to 27.69 | 0.15 | 0.04 | 0.242 | O 67% |
| 90 | 27.68 to 28.05 | 0.12 | 0.02 | 0.235 | O 67% |

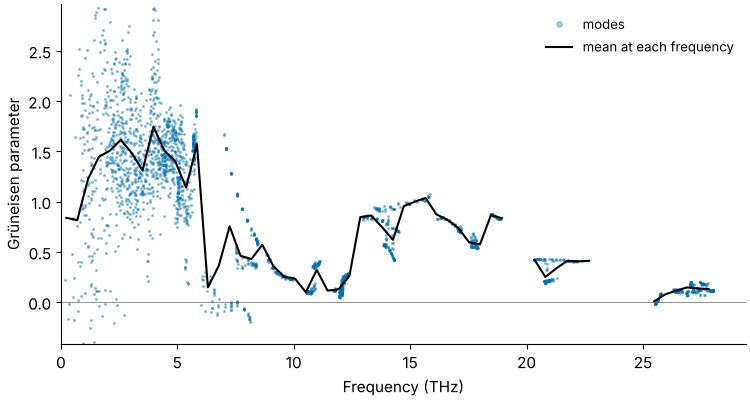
The volume Grüneisen parameters of 2,500 modes of S3 picked at random from the mesh, of which 21 lie outside the plot. A positive one softens as the crystal swells. Modes with a negative one hold 3.1% of the heat capacity at 300 K.

#### Expansion to first order

Warming at a fixed cell builds up a thermal pressure, positive in compression, whose slope with temperature is Σ c·γᵢ/V over the modes, where c is a mode's heat capacity. Letting the cell yield turns that into α = S·Σ c·γ/V. At 300 K, Cv = 2.3988 k per atom and V = 17.989 Å³ per atom, so Cv/V = 1.8411 MPa/K.

| Direction | γ, weighted by heat capacity | Thermal pressure's slope (MPa/K) | α (10⁻⁶/K) |
| --- | --- | --- | --- |
| xx | 0.832 | 1.532 | 5.04 |
| yy | 1.093 | 2.012 | 48.38 |
| zz | 1.340 | 2.467 | 23.25 |
| yz | 0.000 | 0.000 | 0.00 |
| xz | 0.271 | 0.500 | 14.88 |
| xy | 0.000 | 0.000 | 0.00 |

The first three add up to a volume coefficient of 76.7×10⁻⁶/K, and the shears are engineering strains. The tensor's principal values are 2.4, 25.9, 48.4×10⁻⁶/K. Zero-point motion alone swells the static cell by 0.97% in volume. The heat capacity at constant pressure adds T·V·α·C·α, which is 0.0664 k per atom at 300 K.

| T (K) | γ = αBV/Cv | α along a (10⁻⁶/K) | along b | along c | α volume | Volume over the static one (%) | Cp (J/(K mol of atoms)) |
| --- | --- | --- | --- | --- | --- | --- | --- |
| 30 | 1.392 | 0.81 | 11.76 | 1.91 | 15.09 | 0.983 | 2.774 |
| 40 | 1.354 | 1.25 | 16.39 | 3.37 | 23.12 | 1.002 | 4.374 |
| 50 | 1.336 | 1.59 | 20.93 | 4.83 | 30.90 | 1.029 | 5.932 |
| 75 | 1.300 | 2.13 | 30.37 | 7.71 | 46.30 | 1.127 | 9.158 |
| 100 | 1.254 | 2.52 | 36.64 | 9.57 | 56.09 | 1.256 | 11.542 |
| 125 | 1.203 | 2.90 | 40.63 | 10.80 | 62.35 | 1.405 | 13.406 |
| 150 | 1.156 | 3.28 | 43.22 | 11.67 | 66.57 | 1.566 | 14.937 |
| 200 | 1.079 | 4.00 | 46.13 | 12.84 | 71.78 | 1.914 | 17.336 |
| 250 | 1.023 | 4.59 | 47.58 | 13.59 | 74.78 | 2.281 | 19.128 |
| 300 | 0.983 | 5.04 | 48.38 | 14.11 | 76.67 | 2.659 | 20.497 |
| 350 | 0.954 | 5.37 | 48.85 | 14.48 | 77.93 | 3.046 | 21.557 |
| 400 | 0.933 | 5.62 | 49.16 | 14.74 | 78.82 | 3.438 | 22.392 |
| 450 | 0.916 | 5.81 | 49.36 | 14.94 | 79.46 | 3.834 | 23.061 |
| 500 | 0.904 | 5.95 | 49.51 | 15.09 | 79.94 | 4.233 | 23.608 |
| 600 | 0.887 | 6.15 | 49.70 | 15.30 | 80.60 | 5.036 | 24.450 |

Under 30 K the mesh is too coarse for the few modes that count. By 700 K the strain from warming has passed 1.7% in the mean or 3% in one direction, and a theory of first order gives no value.

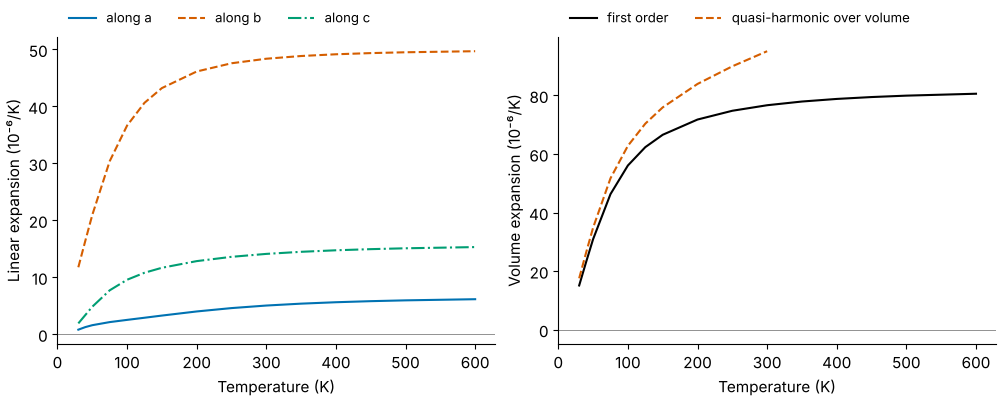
The coefficients of thermal expansion of S3, along the conventional cell's axes to first order (left) and of its volume (right). The first-order curves end before the strain from warming passes 1.7% in the mean or 3% in one direction. The quasi-harmonic curve ends where its least free energy leaves the volumes in the fit, or at 1,000 K.

#### The quasi-harmonic approximation over volume

At each of these volumes the cell's shape and the atoms were relaxed in the static potential, and the phonons were calculated again. Energies are in meV per atom, the static one being measured from the static minimum.

| Change (%) | Volume (Å³/atom) | Static energy | Static pressure (GPa) | Lowest mode (THz) | Mean (THz) | Phonons' free energy at 0 K | 300 K | 600 K | 900 K | In the fit |
| --- | --- | --- | --- | --- | --- | --- | --- | --- | --- | --- |
| −3.5 | 17.359 | 1.75 | 0.924 | 0.09 | 9.522 | 59.07 | 17.14 | −89.96 | −234.26 | yes |
| −2.0 | 17.629 | 0.55 | 0.503 | 0.10 | 9.456 | 58.66 | 16.06 | −92.02 | −237.31 | yes |
| −1.0 | 17.809 | 0.14 | 0.244 | 0.09 | 9.413 | 58.39 | 15.35 | −93.33 | −239.26 | yes |
| 0.0 | 17.989 | 0.00 | 0.000 | 0.08 | 9.371 | 58.13 | 14.63 | −94.70 | −241.29 | yes |
| 1.0 | 18.169 | 0.13 | −0.230 | 0.08 | 9.329 | 57.87 | 13.89 | −96.11 | −243.38 | yes |
| 2.0 | 18.349 | 0.51 | −0.444 | 0.06 | 9.290 | 57.63 | 13.24 | −97.35 | −245.22 | yes |
| 3.5 | 18.618 | 1.51 | −0.740 | 0.06 | 9.229 | 57.25 | 12.09 | −99.53 | −248.46 | yes |
| 5.0 | 18.888 | 2.98 | −0.994 | 0.01 | 9.173 | 56.90 | 10.99 | −101.64 | −251.60 | no |
| 7.0 | 19.248 | 5.58 | −1.317 | 0.05 | 9.108 | 56.50 | 9.93 | −103.64 | −254.55 | no |
| 9.5 | 19.698 | 9.77 | −1.660 | 0.04 | 9.024 | 55.98 | 8.30 | −106.76 | −259.18 | no |

Modes that are imaginary or under 0.1 THz are left out of the sums, and take their entropy with them. So the fit uses the longest run of volumes round the static one in which a real lowest mode keeps a third of its frequency, the share that is left out changes by under 0.05%, the cell relaxed, and the results lie on smooth curves.

The static energy is fitted by a third-order Birch–Murnaghan curve, which gives the calculated pressures within 0.01 GPa, and the phonons' free energy by a parabola, which misses it at 300 K by at most 0.043 meV per atom. Their sum F is least at the equilibrium volume. There B = V·∂²F/∂V², α = (∂s/∂V)/B with s the entropy, and Cp = Cv + T·V·B·α².

| T (K) | Volume (Å³/atom) | B (GPa) | α volume (10⁻⁶/K) | The same to first order | Cp (J/(K mol of atoms)) |
| --- | --- | --- | --- | --- | --- |
| 0 | 18.1666 | 22.8 | 0.0 | 0.0 | 0.000 |
| 50 | 18.1799 | 22.7 | 34.8 | 30.9 | 6.035 |
| 75 | 18.1997 | 22.5 | 51.7 | 46.3 | 9.267 |
| 100 | 18.2261 | 22.2 | 62.8 | 56.1 | 11.641 |
| 125 | 18.2567 | 21.9 | 70.4 | 62.3 | 13.496 |
| 150 | 18.2900 | 21.7 | 75.9 | 66.6 | 15.021 |
| 200 | 18.3634 | 21.1 | 83.9 | 71.8 | 17.420 |
| 250 | 18.4437 | 20.5 | 90.0 | 74.8 | 19.223 |
| 300 | 18.5293 | 19.9 | 95.1 | 76.7 | 20.614 |

By 350 K the least free energy has left the volumes in the fit, and no value is given.

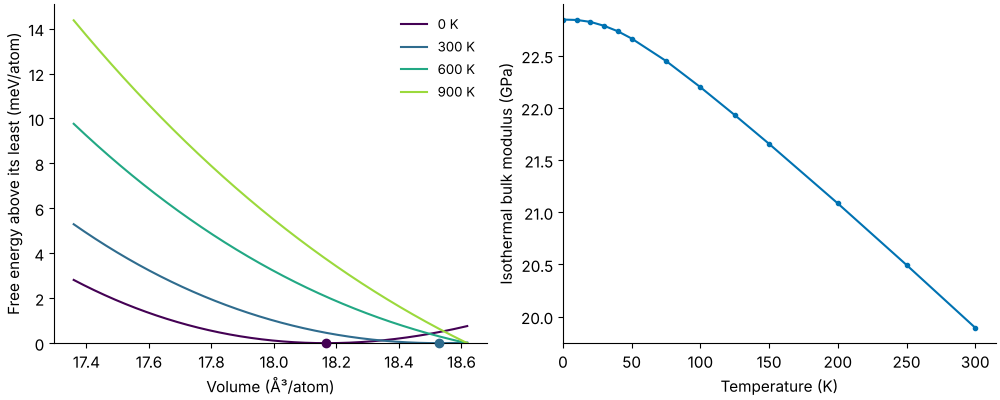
The fitted quasi-harmonic free energy of S3 against volume, each curve measured from its own lowest value, with a dot on each minimum that lies inside the range (left). The bulk modulus is the curvature at the minimum (right).

#### Error bars

The first-order calculation was repeated with a supercell of 1050 atoms, a mesh of 6×8×4 and strains of ±1.0%. Its lowest mode is 0.16 THz. At 300 K the two runs give the following.

| Run | α along a (10⁻⁶/K) | along b | along c | α volume | γ = αBV/Cv | Static B (GPa) | Cp (J/(K mol of atoms)) | Entropy (J/(K mol of atoms)) |
| --- | --- | --- | --- | --- | --- | --- | --- | --- |
| Main | 5.04 | 48.38 | 14.11 | 76.67 | 0.98 | 23.61 | 20.50 | 26.93 |
| Repeated | 5.12 | 46.50 | 15.96 | 75.81 | 0.97 | 23.62 | 20.48 | 26.93 |

The fit over volume was repeated without an outer volume.

| Fit | B (GPa) | α volume (10⁻⁶/K) |
| --- | --- | --- |
| All volumes | 19.89 | 95.12 |
| Without the smallest | 19.50 | 98.07 |

| Value | Source | Arithmetic | Change |
| --- | --- | --- | --- |
| Volume expansion, first order (10⁻⁶/K) | supercell, mesh and strain | 75.81 − 76.67 | −0.86 |
| Volume expansion, first order (10⁻⁶/K) | the two theories | 95.12 − 76.67 | 18.45 |
| Volume expansion, quasi-harmonic over volume (10⁻⁶/K) | the two theories | 76.67 − 95.12 | −18.45 |
| Volume expansion, quasi-harmonic over volume (10⁻⁶/K) | the fit's range | 98.07 − 95.12 | 2.95 |
| Grüneisen parameter, αBV/Cv | supercell, mesh and strain | 0.97 − 0.98 | −0.01 |
| Grüneisen parameter, αBV/Cv | the two theories | 18.45 × 0.0128, which is BV/Cv in 10⁶ K | 0.24 |
| Cp (J/(K mol of atoms)) | supercell, mesh and strain | 20.48 − 20.50 | −0.02 |
| Cp (J/(K mol of atoms)) | the expansion's bar | 2 × 18.47/76.67 × 0.55, which is Cp − Cv | 0.26 |
| Vibrational entropy (J/(K mol of atoms)) | supercell, mesh and strain | 26.93 − 26.93 | 0.00 |
| Static bulk modulus (GPa) | supercell, mesh and strain | 23.62 − 23.61 | 0.01 |
| Bulk modulus, quasi-harmonic over volume (GPa) | the fit's range | 19.50 − 19.89 | −0.39 |

A value's bar is the root of the sum of the squares of its changes, and at least one in the last place that is printed.

### The polymorph's values

| At 300 K | Value | Error bar | The bar covers |
| --- | --- | --- | --- |
| Volume expansion, first order (10⁻⁶/K) | 76.7 | ±18.5 | supercell, mesh and strain; the two theories |
| Volume expansion, quasi-harmonic over volume (10⁻⁶/K) | 95.1 | ±18.7 | the two theories; the fit's range |
| Grüneisen parameter, αBV/Cv | 0.98 | ±0.24 | supercell, mesh and strain; the two theories |
| Cp (J/(K mol of atoms)) | 20.50 | ±0.26 | supercell, mesh and strain; the expansion's bar |
| Vibrational entropy (J/(K mol of atoms)) | 26.93 | ±0.01 | supercell, mesh and strain |
| Static bulk modulus (GPa) | 23.6 | ±0.1 | supercell, mesh and strain |
| Bulk modulus, quasi-harmonic over volume (GPa) | 19.9 | ±0.4 | the fit's range |
| Cp (J/(g K)) | 0.427 | ±0.005 | supercell, mesh and strain; the expansion's bar |
| Debye temperature of the hot limit, from the mean square frequency (K) | 751 | not calculated | nothing |

The linear expansion of S3 at 300 K, to first order and in 10⁻⁶/K, is:

| Run | Along a | Along b | Along c | Least principal value | Middle | Greatest |
| --- | --- | --- | --- | --- | --- | --- |
| Main | 5.0 | 48.4 | 14.1 | 2.4 | 25.9 | 48.4 |
| Repeated with other settings | 5.1 | 46.5 | 16.0 | 3.4 | 26.0 | 46.5 |

As a test, six supercells were drawn from the harmonic phonons' own distribution of displacements, with zero-point motion. This is the rms force that the harmonic constants miss in them, as a share of the whole, at the first of 100, 300 and 600 K where it passes 40%. The test's supercell is smaller than the phonons', and has harmonic constants of its own. A large share need not shift an element's mean frequency much.

| T (K) | All atoms of S3 | O | K | Cr | Ir |
| --- | --- | --- | --- | --- | --- |
| 300 | 23% | 24% | 41% | 19% | 19% |

No bar covers anharmonicity beyond the quasi-harmonic level or the functional's error. The potential has no spins, so magnetic order, its heat capacity and its coupling to the lattice are left out. For K in S3 41% of the rms force isn't harmonic at 300 K, so that element's motion is rough from there. No separate long-range electric term is added to the phonons, so the splitting of longitudinal from transverse optical modes is missing at Γ and rough near it. Values above room temperature assume that the phase survives.

The route over volume fits a parabola to the phonons' free energy and entropy. On the same volumes, other polynomials give:

| T (K) | Fit | Volume expansion (10⁻⁶/K) | Bulk modulus (GPa) |
| --- | --- | --- | --- |
| 300 | Parabola, as above | 95.1 | 19.9 |
| 300 | Cubic | 108.0 | 18.0 |
| 300 | Quartic | 179.4 | 11.5 |

So these quasi-harmonic values hang on the fit's order, which no bar covers. The higher orders also follow the noise more, so they don't replace the parabola's.

## Thermal conductivity of the lattice of polymorph S3

The phonons here are calculated in the learned interatomic potential that was used for the structure search.

Phonons carry heat in two ways. Each mode travels as a particle until it is scattered, which gives κ = Σ c·v·v·τ/V from its heat capacity c, group velocity v and lifetime τ. Where branches lie closer together than their widths, heat also passes between them like a wave. That second part, the coherence, comes from the terms of the Green–Kubo formula that join two different branches at one wave vector, each weighted by a Lorentzian of their difference in frequency with the sum of their widths. It is negligible in simple crystals, but its share grows with temperature, and it can dominate in large or soft cells. Both need the modes' widths, and so the cubic part of the energy.

### Polymorph S3

The structure (30 atoms in the primitive cell) is at rest in the potential, and its harmonic constants come from a supercell of 2460 atoms.

#### How anharmonic it is

Six supercells were drawn at each temperature from the harmonic phonons' own distribution of displacements, with zero-point motion and without modes under 0.3 THz. The measure is the rms of the force that the harmonic constants miss, over the rms of the whole force. The test's supercell is smaller than the phonons', and has harmonic constants of its own. Perturbation theory is taken here to be rough where that passes 0.4.

| T (K) | All atoms | O | K | Cr | Ir |
| --- | --- | --- | --- | --- | --- |
| 100 | 0.175 | 0.177 | 0.260 | 0.174 | 0.163 |
| 300 | 0.228 | 0.244 | 0.413 | 0.186 | 0.194 |
| 600 | 0.357 | 0.390 | 0.566 | 0.263 | 0.272 |

#### Third-order force constants

Each atom of the primitive cell was moved by ±0.03 Å along each axis, together with each atom within 6.00 Å of it, in a supercell of 150 atoms. That took 54,864 supercells. From the force F on a third atom, Φ = −[F(+,+) − F(+,−) − F(−,+) + F(−,−)]/(4h²), where h is the step. The constants were kept for the 37,464 ordered sets of three atoms, the first in the primitive cell, that all lie within that range of one another. They should not depend on the order of the three, and averaging over the orders changed them by 0.32%. They should also sum to zero over any one atom, since moving the whole crystal costs nothing. The cut-off breaks that rule slightly, and restoring it changed them by 0.85%.

#### Widths

A mode decays into two others, or merges with one, at a rate given by the golden rule, and its width is that rate over 2π. The sum runs over a mesh of 200 wave vectors, of which 66 are distinct, with tetrahedra for the conservation of energy. Natural isotopes add a width that doesn't depend on temperature. Widths here are full widths in THz, and a lifetime is τ = 1/(2π × width). These are the optical modes at Γ. The rule fails for a mode that is wider than its frequency, and overstates the isotopes' width in a flat branch. No separate long-range electric term is added to the phonons, so the splitting of longitudinal from transverse optical modes is missing at Γ and rough near it.

| Mode | THz | Width at 100 K | 300 K | 600 K | From isotopes | Lifetime at 300 K (ps) |
| --- | --- | --- | --- | --- | --- | --- |
| 4 | 1.15 | 0.0357 | 0.1223 | 0.2482 | 0.0000 | 1.30 |
| 5 | 1.30 | 0.0140 | 0.0475 | 0.0963 | 0.0000 | 3.35 |
| 6 | 1.44 | 0.0105 | 0.0389 | 0.0796 | 0.0000 | 4.09 |
| 7 | 1.91 | 0.0253 | 0.0902 | 0.1839 | 0.0000 | 1.76 |
| 8 | 2.04 | 0.0271 | 0.0938 | 0.1905 | 0.0001 | 1.70 |
| 9 | 2.10 | 0.0363 | 0.1278 | 0.2604 | 0.0004 | 1.24 |
| 10 | 2.32 | 0.0682 | 0.2171 | 0.4381 | 0.0003 | 0.732 |
| 11 | 2.33 | 0.0441 | 0.1431 | 0.2886 | 0.0003 | 1.11 |
| 12 | 2.40 | 0.0918 | 0.2985 | 0.6023 | 0.0005 | 0.532 |
| 13 | 2.54 | 0.0430 | 0.1441 | 0.2924 | 0.0003 | 1.10 |
| 14 | 2.63 | 0.0484 | 0.1676 | 0.3402 | 0.0012 | 0.943 |
| 15 | 2.68 | 0.0393 | 0.1284 | 0.2591 | 0.0004 | 1.24 |
| 16 | 2.80 | 0.0258 | 0.0865 | 0.1751 | 0.0012 | 1.81 |
| 17 | 2.82 | 0.1107 | 0.3436 | 0.6911 | 0.0006 | 0.462 |
| 18 | 2.86 | 0.0555 | 0.1806 | 0.3645 | 0.0010 | 0.877 |
| 19 | 2.93 | 0.0536 | 0.1767 | 0.3583 | 0.0003 | 0.900 |
| 20 | 3.05 | 0.0749 | 0.2326 | 0.4679 | 0.0002 | 0.684 |
| 21 | 3.25 | 0.0506 | 0.1596 | 0.3210 | 0.0002 | 0.996 |
| 22 | 3.35 | 0.0430 | 0.1325 | 0.2660 | 0.0007 | 1.19 |
| 23 | 3.35 | 0.0716 | 0.2186 | 0.4385 | 0.0010 | 0.725 |
| 24 | 3.89 | 0.1387 | 0.4146 | 0.8293 | 0.0004 | 0.383 |
| 25 | 3.93 | 0.0433 | 0.1418 | 0.2869 | 0.0006 | 1.12 |
| 26 | 4.00 | 0.0674 | 0.2023 | 0.4049 | 0.0023 | 0.778 |
| 27 | 4.02 | 0.0564 | 0.1699 | 0.3404 | 0.0019 | 0.926 |
| 28 | 4.18 | 0.0569 | 0.1762 | 0.3543 | 0.0052 | 0.878 |
| 29 | 4.28 | 0.0647 | 0.1975 | 0.3966 | 0.0019 | 0.798 |
| 30 | 4.36 | 0.0742 | 0.2359 | 0.4762 | 0.0010 | 0.672 |
| 31 | 4.39 | 0.0487 | 0.1495 | 0.3004 | 0.0022 | 1.05 |
| 32 | 4.42 | 0.0717 | 0.2128 | 0.4255 | 0.0026 | 0.739 |
| 33 | 4.53 | 0.0796 | 0.2432 | 0.4890 | 0.0031 | 0.646 |
| 34 | 4.56 | 0.0862 | 0.2720 | 0.5498 | 0.0014 | 0.582 |
| 35 | 4.79 | 0.0859 | 0.2559 | 0.5125 | 0.0029 | 0.615 |
| 36 | 4.86 | 0.0870 | 0.2629 | 0.5272 | 0.0035 | 0.597 |
| 37 | 4.95 | 0.0663 | 0.2275 | 0.4669 | 0.0025 | 0.692 |
| 38 | 5.01 | 0.0590 | 0.1755 | 0.3514 | 0.0044 | 0.885 |
| 39 | 5.01 | 0.0623 | 0.1942 | 0.3925 | 0.0010 | 0.815 |
| 40 | 5.02 | 0.0853 | 0.2644 | 0.5329 | 0.0016 | 0.598 |
| 41 | 5.12 | 0.1292 | 0.4029 | 0.8149 | 0.0015 | 0.394 |
| 42 | 5.44 | 0.0993 | 0.3018 | 0.6077 | 0.0003 | 0.527 |
| 43 | 5.48 | 0.0743 | 0.2136 | 0.4266 | 0.0023 | 0.737 |
| 44 | 5.49 | 0.0359 | 0.1070 | 0.2148 | 0.0001 | 1.49 |
| 45 | 5.66 | 0.1254 | 0.3669 | 0.7343 | 0.0015 | 0.432 |
| 46 | 5.69 | 0.0549 | 0.1682 | 0.3394 | 0.0095 | 0.896 |
| 47 | 5.74 | 0.0619 | 0.1818 | 0.3644 | 0.0085 | 0.837 |
| 48 | 5.77 | 0.1026 | 0.3189 | 0.6440 | 0.0013 | 0.497 |
| 49 | 6.23 | 0.2033 | 0.5858 | 1.1689 | 0.0006 | 0.271 |
| 50 | 7.00 | 0.0206 | 0.0619 | 0.1295 | 0.0000 | 2.57 |
| 51 | 7.53 | 0.0809 | 0.2292 | 0.4623 | 0.0023 | 0.688 |
| 52 | 8.15 | 0.0973 | 0.2780 | 0.5620 | 0.0022 | 0.568 |
| 53 | 8.39 | 0.0984 | 0.2773 | 0.5605 | 0.0019 | 0.570 |
| 54 | 8.45 | 0.0236 | 0.0684 | 0.1403 | 0.0014 | 2.28 |
| 55 | 8.90 | 0.0927 | 0.2446 | 0.4866 | 0.0013 | 0.647 |
| 56 | 9.83 | 0.0616 | 0.1647 | 0.3304 | 0.0023 | 0.953 |
| 57 | 10.53 | 0.1382 | 0.3112 | 0.6017 | 0.0000 | 0.511 |
| 58 | 10.91 | 0.1116 | 0.2437 | 0.4687 | 0.0008 | 0.651 |
| 59 | 10.93 | 0.0604 | 0.1387 | 0.2689 | 0.0000 | 1.15 |
| 60 | 10.97 | 0.0659 | 0.1455 | 0.2804 | 0.0000 | 1.09 |
| 61 | 11.67 | 0.0060 | 0.0157 | 0.0309 | 0.0000 | 10.1 |
| 62 | 12.01 | 0.0127 | 0.0315 | 0.0616 | 0.0020 | 4.74 |
| 63 | 12.03 | 0.0097 | 0.0241 | 0.0472 | 0.0099 | 4.68 |
| 64 | 12.03 | 0.0171 | 0.0425 | 0.0830 | 0.0071 | 3.21 |
| 65 | 12.11 | 0.0071 | 0.0182 | 0.0358 | 0.0026 | 7.66 |
| 66 | 12.33 | 0.0149 | 0.0378 | 0.0741 | 0.0000 | 4.21 |
| 67 | 12.99 | 0.0916 | 0.2690 | 0.5496 | 0.0016 | 0.588 |
| 68 | 13.59 | 0.0309 | 0.1533 | 0.3433 | 0.0025 | 1.02 |
| 69 | 13.86 | 0.0244 | 0.0800 | 0.1669 | 0.0127 | 1.72 |
| 70 | 14.31 | 0.0339 | 0.0847 | 0.1670 | 0.0389 | 1.29 |
| 71 | 14.40 | 0.0182 | 0.0695 | 0.1476 | 0.0068 | 2.09 |
| 72 | 15.85 | 0.0759 | 0.2725 | 0.5644 | 0.0034 | 0.577 |
| 73 | 16.16 | 0.4057 | 0.7795 | 1.4638 | 0.0000 | 0.204 |
| 74 | 17.23 | 0.0969 | 0.2831 | 0.5704 | 0.0000 | 0.562 |
| 75 | 17.64 | 0.1375 | 0.2770 | 0.5205 | 0.0270 | 0.524 |
| 76 | 17.94 | 0.1249 | 0.2787 | 0.5340 | 0.0000 | 0.571 |
| 77 | 18.47 | 0.1383 | 0.2899 | 0.5469 | 0.0322 | 0.494 |
| 78 | 18.80 | 0.1043 | 0.2340 | 0.4485 | 0.0386 | 0.584 |
| 79 | 20.30 | 0.0484 | 0.1159 | 0.2242 | 0.0000 | 1.37 |
| 80 | 20.77 | 0.0535 | 0.1111 | 0.2085 | 0.0544 | 0.962 |
| 81 | 21.58 | 0.1303 | 0.2355 | 0.4280 | 0.0072 | 0.656 |
| 82 | 22.01 | 0.1981 | 0.3335 | 0.5970 | 0.0038 | 0.472 |
| 83 | 25.54 | 0.0032 | 0.0116 | 0.0242 | 0.0648 | 2.08 |
| 84 | 25.72 | 0.0081 | 0.0306 | 0.0642 | 0.0000 | 5.19 |
| 85 | 26.52 | 0.0080 | 0.0246 | 0.0498 | 0.0230 | 3.34 |
| 86 | 26.90 | 0.0085 | 0.0226 | 0.0442 | 0.0556 | 2.04 |
| 87 | 27.08 | 0.0072 | 0.0176 | 0.0338 | 0.0994 | 1.36 |
| 88 | 27.25 | 0.0076 | 0.0190 | 0.0367 | 0.0152 | 4.66 |
| 89 | 27.59 | 0.0096 | 0.0190 | 0.0350 | 0.0356 | 2.91 |
| 90 | 27.71 | 0.0129 | 0.0292 | 0.0551 | 0.0141 | 3.68 |

Over the whole mesh at 300 K, with the branches numbered by frequency and the means weighted by heat capacity:

| Branch | Mean THz | Heat capacity (kJ/(m³ K)) | Mean speed (km/s) | Mean width (THz) | Particle conductivity (mW/(m K)) |
| --- | --- | --- | --- | --- | --- |
| 1 | 0.69 | 25.4 | 0.984 | 0.0336 | 84.1 |
| 2 | 0.91 | 25.4 | 0.893 | 0.0623 | 71.4 |
| 3 | 1.12 | 25.4 | 1.004 | 0.0724 | 53.0 |
| 4 | 1.29 | 25.5 | 0.919 | 0.0778 | 23.4 |
| 5 | 1.42 | 25.5 | 1.396 | 0.0831 | 76.3 |
| 6 | 1.57 | 25.4 | 1.752 | 0.0918 | 113.1 |
| 7 | 1.78 | 25.4 | 1.047 | 0.1185 | 18.9 |
| 8 | 1.97 | 25.4 | 1.037 | 0.1034 | 23.9 |
| 9 | 2.12 | 25.3 | 0.690 | 0.1257 | 8.1 |
| 10 | 2.23 | 25.3 | 0.745 | 0.1335 | 8.2 |
| 11 | 2.32 | 25.3 | 0.863 | 0.1373 | 13.6 |
| 12 | 2.43 | 25.3 | 0.610 | 0.1718 | 4.8 |
| 13 | 2.52 | 25.2 | 0.514 | 0.1991 | 2.7 |
| 14 | 2.62 | 25.2 | 0.497 | 0.1762 | 3.2 |
| 15 | 2.69 | 25.2 | 0.698 | 0.1528 | 12.2 |
| 16 | 2.79 | 25.2 | 0.605 | 0.1746 | 5.7 |
| 17 | 2.88 | 25.1 | 1.043 | 0.1548 | 24.6 |
| 18 | 2.98 | 25.1 | 0.645 | 0.1791 | 4.9 |
| 19 | 3.12 | 25.1 | 0.643 | 0.1929 | 4.0 |
| 20 | 3.26 | 25.0 | 0.726 | 0.1811 | 6.4 |
| 21 | 3.38 | 25.0 | 0.714 | 0.1907 | 4.7 |
| 22 | 3.49 | 24.9 | 0.720 | 0.1887 | 4.9 |
| 23 | 3.58 | 24.9 | 0.583 | 0.2018 | 2.7 |
| 24 | 3.78 | 24.8 | 0.765 | 0.1819 | 10.7 |
| 25 | 3.87 | 24.8 | 0.481 | 0.2069 | 2.9 |
| 26 | 3.94 | 24.8 | 0.565 | 0.2125 | 5.6 |
| 27 | 4.02 | 24.7 | 0.534 | 0.2216 | 3.8 |
| 28 | 4.09 | 24.7 | 0.407 | 0.2077 | 2.0 |
| 29 | 4.16 | 24.7 | 0.258 | 0.1945 | 0.6 |
| 30 | 4.23 | 24.6 | 0.348 | 0.1922 | 1.4 |
| 31 | 4.35 | 24.6 | 0.467 | 0.1972 | 1.9 |
| 32 | 4.44 | 24.5 | 0.427 | 0.2044 | 1.6 |
| 33 | 4.51 | 24.5 | 0.326 | 0.2128 | 0.8 |
| 34 | 4.63 | 24.4 | 0.437 | 0.2146 | 1.8 |
| 35 | 4.71 | 24.4 | 0.401 | 0.2179 | 1.3 |
| 36 | 4.80 | 24.4 | 0.461 | 0.2414 | 2.1 |
| 37 | 4.85 | 24.3 | 0.414 | 0.2522 | 1.5 |
| 38 | 4.92 | 24.3 | 0.578 | 0.2157 | 3.7 |
| 39 | 4.99 | 24.3 | 0.754 | 0.2546 | 6.2 |
| 40 | 5.06 | 24.2 | 0.597 | 0.2354 | 4.9 |
| 41 | 5.11 | 24.2 | 0.487 | 0.2587 | 2.6 |
| 42 | 5.22 | 24.1 | 0.326 | 0.3478 | 0.8 |
| 43 | 5.33 | 24.1 | 0.514 | 0.2579 | 1.6 |
| 44 | 5.49 | 24.0 | 0.575 | 0.2277 | 2.1 |
| 45 | 5.67 | 23.9 | 0.145 | 0.2381 | 0.1 |
| 46 | 5.70 | 23.9 | 0.163 | 0.2482 | 0.2 |
| 47 | 5.73 | 23.9 | 0.130 | 0.2419 | 0.1 |
| 48 | 5.80 | 23.8 | 0.123 | 0.3639 | 0.1 |
| 49 | 6.44 | 23.4 | 1.967 | 0.4317 | 16.2 |
| 50 | 7.24 | 22.9 | 2.203 | 0.1614 | 63.0 |
| 51 | 7.66 | 22.6 | 1.313 | 0.1968 | 41.0 |
| 52 | 7.93 | 22.4 | 1.492 | 0.2512 | 14.6 |
| 53 | 8.27 | 22.2 | 0.843 | 0.2291 | 10.1 |
| 54 | 8.30 | 22.1 | 0.880 | 0.1042 | 12.2 |
| 55 | 9.17 | 21.5 | 1.403 | 0.2121 | 13.2 |
| 56 | 9.79 | 20.9 | 0.757 | 0.1918 | 4.2 |
| 57 | 10.59 | 20.3 | 0.139 | 0.3263 | 0.1 |
| 58 | 10.77 | 20.1 | 0.288 | 0.2928 | 0.4 |
| 59 | 10.87 | 20.0 | 0.147 | 0.2020 | 0.1 |
| 60 | 11.05 | 19.8 | 0.204 | 0.1384 | 0.4 |
| 61 | 11.75 | 19.2 | 0.194 | 0.0289 | 1.6 |
| 62 | 11.98 | 19.0 | 0.076 | 0.0555 | 0.1 |
| 63 | 12.02 | 19.0 | 0.165 | 0.0354 | 0.9 |
| 64 | 12.07 | 18.9 | 0.071 | 0.0629 | 0.2 |
| 65 | 12.12 | 18.9 | 0.194 | 0.0391 | 1.3 |
| 66 | 12.27 | 18.7 | 0.152 | 0.0478 | 0.5 |
| 67 | 13.28 | 17.8 | 1.677 | 0.2229 | 18.9 |
| 68 | 13.80 | 17.3 | 1.536 | 0.1528 | 21.3 |
| 69 | 13.96 | 17.2 | 0.648 | 0.1045 | 6.2 |
| 70 | 14.24 | 16.9 | 0.715 | 0.1309 | 6.7 |
| 71 | 14.32 | 16.8 | 1.506 | 0.1434 | 16.2 |
| 72 | 15.36 | 15.8 | 2.784 | 0.2824 | 28.6 |
| 73 | 16.48 | 14.8 | 1.160 | 0.4032 | 4.0 |
| 74 | 17.05 | 14.2 | 0.759 | 0.2920 | 1.9 |
| 75 | 17.67 | 13.7 | 0.285 | 0.2467 | 0.3 |
| 76 | 17.83 | 13.5 | 0.316 | 0.2883 | 0.3 |
| 77 | 18.54 | 12.9 | 0.421 | 0.4041 | 0.4 |
| 78 | 18.77 | 12.7 | 0.341 | 0.3146 | 0.3 |
| 79 | 20.63 | 11.1 | 0.935 | 0.1153 | 9.9 |
| 80 | 20.86 | 10.9 | 0.528 | 0.1523 | 2.4 |
| 81 | 21.06 | 10.7 | 1.357 | 0.1534 | 10.5 |
| 82 | 21.82 | 10.1 | 1.738 | 0.2583 | 7.8 |
| 83 | 25.59 | 7.4 | 0.257 | 0.0617 | 0.6 |
| 84 | 25.74 | 7.3 | 0.058 | 0.1605 | 0.0 |
| 85 | 26.49 | 6.8 | 0.714 | 0.0462 | 4.6 |
| 86 | 26.98 | 6.5 | 0.396 | 0.0659 | 1.4 |
| 87 | 27.13 | 6.4 | 0.406 | 0.0806 | 1.5 |
| 88 | 27.41 | 6.3 | 0.498 | 0.0654 | 3.2 |
| 89 | 27.58 | 6.2 | 0.377 | 0.0750 | 1.1 |
| 90 | 27.90 | 6.0 | 0.503 | 0.0720 | 1.8 |

The heat capacity comes to 1.84 MJ/(m³ K), and the last column to 0.965 W/(m K). The mean mode moves at 0.70 km/s and has a width of 0.19 THz, against a mean spacing between branches of 28.05/90 = 0.31 THz. Weighted by the particle conductivity, the median speed is 2.19 km/s, the median lifetime 2.0 ps and the median mean free path 4.4 nm.

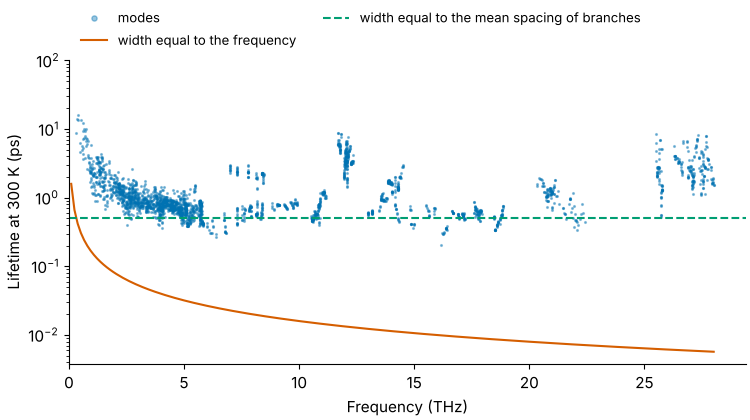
The lifetimes at 300 K of 2,500 modes of S3, picked at random from the mesh's distinct wave vectors. Modes below the dashed line overlap their neighbours, as do some above it where branches crowd. Below the solid line a mode would hardly oscillate, and none of those drawn lies there.

#### The conductivity

Conductivities are in W/(m K). x, y and z are the Cartesian axes in which the conventional cell's unit vectors are a = (1.000, 0.000, 0.000), b = (0.000, 1.000, 0.000), c = (−0.430, 0.000, 0.903).

| T (K) | xx | yy | zz | yz | xz | xy | Mean as particles | Mean between branches | Mean in total | Width ÷ frequency, capped at 100%, mean by heat capacity |
| --- | --- | --- | --- | --- | --- | --- | --- | --- | --- | --- |
| 50 | 7.951 | 3.071 | 3.835 | 0.000 | 0.250 | 0.000 | 4.857 | 0.095 | 4.952 | 0.8% |
| 100 | 4.702 | 1.233 | 1.425 | 0.000 | 0.092 | 0.000 | 2.244 | 0.210 | 2.453 | 1.6% |
| 150 | 3.876 | 0.843 | 0.943 | 0.000 | 0.058 | 0.000 | 1.621 | 0.266 | 1.887 | 2.3% |
| 200 | 3.399 | 0.680 | 0.744 | 0.000 | 0.042 | 0.000 | 1.309 | 0.298 | 1.608 | 2.9% |
| 300 | 2.778 | 0.540 | 0.571 | 0.000 | 0.028 | 0.000 | 0.965 | 0.332 | 1.296 | 4.0% |
| 400 | 2.374 | 0.477 | 0.495 | 0.000 | 0.022 | 0.000 | 0.768 | 0.348 | 1.116 | 5.1% |
| 500 | 2.089 | 0.439 | 0.455 | 0.000 | 0.018 | 0.000 | 0.638 | 0.357 | 0.994 | 6.3% |
| 600 | 1.877 | 0.413 | 0.431 | 0.000 | 0.016 | 0.000 | 0.545 | 0.362 | 0.907 | 7.4% |
| 750 | 1.645 | 0.385 | 0.410 | 0.000 | 0.013 | 0.000 | 0.447 | 0.367 | 0.814 | 9.1% |
| 900 | 1.479 | 0.366 | 0.400 | 0.000 | 0.011 | 0.000 | 0.378 | 0.370 | 0.748 | 10.8% |

At 300 K the principal values are 0.540, 0.571 and 2.78, and the terms between branches give 26% of the mean. From 300 to 600 K the mean goes as T to the power −0.52, where particles with a classical heat capacity would give −1. The value at 50 K hangs on few modes, and is the least sure.

With the heat capacity C, the mean conductivity gives the diffusivity κ/C, which sets how fast a change of temperature spreads, and the effusivity √(κC), which sets how much heat a surface takes up.

| T (K) | κ (W/(m K)) | C (MJ/(m³ K)) | Diffusivity (mm²/s) | Effusivity (W √s/(m² K)) |
| --- | --- | --- | --- | --- |
| 100 | 2.45 | 1.06 | 2.32 | 1610 |
| 300 | 1.30 | 1.84 | 0.704 | 1540 |
| 600 | 0.907 | 2.14 | 0.423 | 1390 |

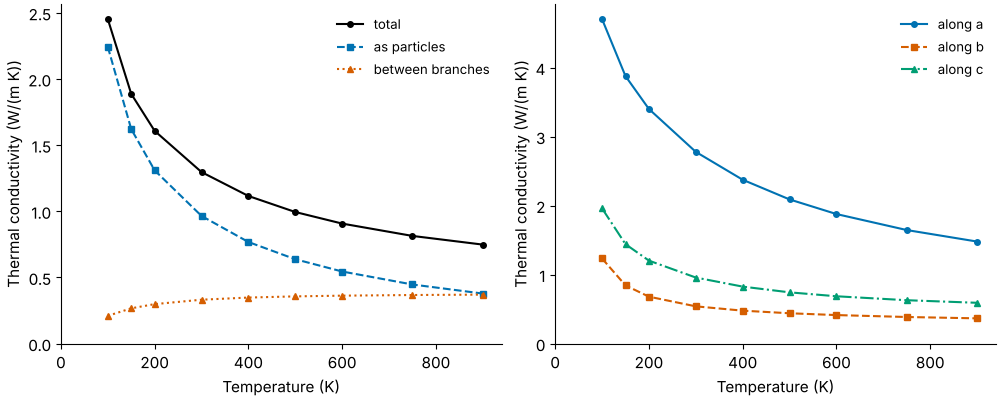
The lattice's thermal conductivity of S3, from the first run (on a mesh, with Lorentzian lines), as the mean over directions with its two parts (left), and in total along the conventional cell's axes (right).

#### Which phonons carry it

| Frequency (THz) | Particle conductivity at 300 K (mW/(m K)) |
| --- | --- |
| 0.00 to 1.40 | 241.9 |
| 1.40 to 2.80 | 277.2 |
| 2.80 to 4.21 | 81.4 |
| 4.21 to 5.61 | 33.8 |
| 5.61 to 7.01 | 16.9 |
| 7.01 to 8.41 | 140.9 |
| 8.41 to 9.82 | 16.7 |
| 9.82 to 11.22 | 1.6 |
| 11.22 to 12.62 | 4.7 |
| 12.62 to 14.02 | 37.8 |
| 14.02 to 15.42 | 46.9 |
| 15.42 to 16.83 | 17.1 |
| 16.83 to 18.23 | 2.5 |
| 18.23 to 19.63 | 0.7 |
| 19.63 to 21.03 | 13.3 |
| 21.03 to 22.44 | 17.3 |
| 22.44 to 23.84 | 0.0 |
| 23.84 to 25.24 | 0.0 |
| 25.24 to 26.64 | 4.5 |
| 26.64 to 28.04 | 9.7 |

| Mean free path up to (nm) | Share of the particle conductivity |
| --- | --- |
| 0.24 | 0.6% |
| 0.48 | 2.6% |
| 0.96 | 9.0% |
| 1.9 | 26.3% |
| 3.9 | 47.2% |
| 7.7 | 70.0% |
| 15 | 81.4% |
| 31 | 93.6% |
| 62 | 98.2% |

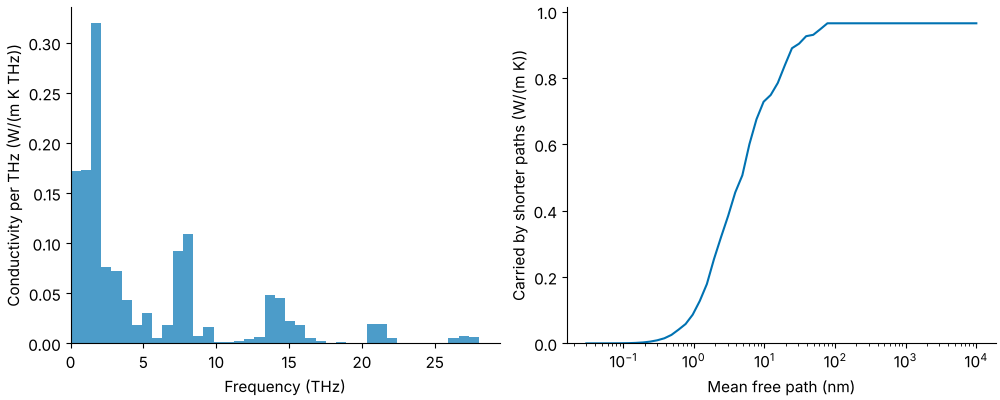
Which phonons of S3 carry the particle part of the conductivity at 300 K, by frequency (left) and accumulated over mean free path (right). Half of it comes from under 2.3 THz, and half from paths shorter than 4.4 nm.

Walls a distance L apart add a rate of about v/L to each mode. This is the mean conductivity with them, taking the terms between branches as unchanged, beside that of an isotopically pure crystal.

| T (K) | Large crystal | L = 10 nm | L = 30 nm | L = 100 nm | L = 1,000 nm | No isotopes |
| --- | --- | --- | --- | --- | --- | --- |
| 100 | 2.45 | 1.02 | 1.47 | 1.92 | 2.37 | 2.51 |
| 300 | 1.30 | 0.961 | 1.12 | 1.23 | 1.29 | 1.34 |
| 600 | 0.907 | 0.787 | 0.852 | 0.887 | 0.905 | 0.931 |

#### Convergence

At 300 K, as means over directions in W/(m K):

| Run | Wave vectors | Range of the constants (Å) | As particles | Between branches | Total |
| --- | --- | --- | --- | --- | --- |
| Main | 200 | 6.00 | 0.965 | 0.332 | 1.296 |
| Coarser mesh | 72 | 6.00 | 0.779 | 0.325 | 1.104 |
| Coarser mesh and shorter range | 72 | 4.93 | 0.771 | 0.326 | 1.097 |

The runs' differences give an error bar on the mean at 300 K. Where the finer mesh gives more, what a mesh misses is taken to go as its spacing.

| Source | Arithmetic | Change (W/(m K)) |
| --- | --- | --- |
| Mesh, carried on to an endless one | (1.296 − 1.104)/(∛(200/72) − 1) | 0.473 |
| Range of the constants | 1.097 − 1.104 | −0.007 |

The root of the sum of their squares is 0.473 W/(m K).

A finite mesh misses the longest sound waves, and relaxation times treat collisions that keep the crystal momentum as if they resisted the flow. Both tend to make the value too low, and leaving out four-phonon scattering and defects makes it too high.

### The polymorph's values

At 300 K the mean is 1.3 ± 0.5 W/(m K). That bar is the mean's alone, and covers the mesh and the range of the third-order constants, but those constants weren't tested against DFT for S3. It doesn't cover the harmonic supercell's size, four-phonon scattering, the shift of frequencies with temperature or defects, which may matter more.

At 300 K S3 conducts 2.78, 0.540 and 0.957 W/(m K) along its conventional axes a, b and c. Half of its particle part comes from mean free paths under 4.4 nm, and grains of 30 nm would bring the mean down to 1.12 W/(m K).

In S3 a coarser mesh changes the value at 300 K by −15%, so it isn't converged to better than that. The potential has no spins, so magnetic order, its heat capacity and its coupling to the lattice are left out. For K in S3 41% of the rms force isn't harmonic at 300 K, so that element's motion is rough from there. No separate long-range electric term is added to the phonons, so the splitting of longitudinal from transverse optical modes is missing at Γ and rough near it. The values are for a perfect crystal, and assume that the phase survives at each temperature.



## Powder patterns and thermal motion of polymorph S3

DFT here is VASP in r²SCAN+rVV10.

The phonons here are calculated in the learned interatomic potential that was used for the structure search.

A powder pattern is how a laboratory would recognise the phase. The lines' places follow from the cell by Bragg's law, λ = 2d sin θ, and their strengths from the structure factor F = Σ f·exp(−2π² g·U·g)·exp(2πi g·r), summed over the atoms. Here g is the reciprocal vector of length 1/d, r an atom's place, U its tensor of mean square displacements, and f its scattering strength. For X-rays f starts at the atomic number and falls with sin θ/λ, and for neutrons it's a fixed length, which doesn't grow with the atomic number. Both come from standard tables for neutral, natural atoms. The wavelength is set to λ = 1.5406 Å (copper Kα₁) throughout.

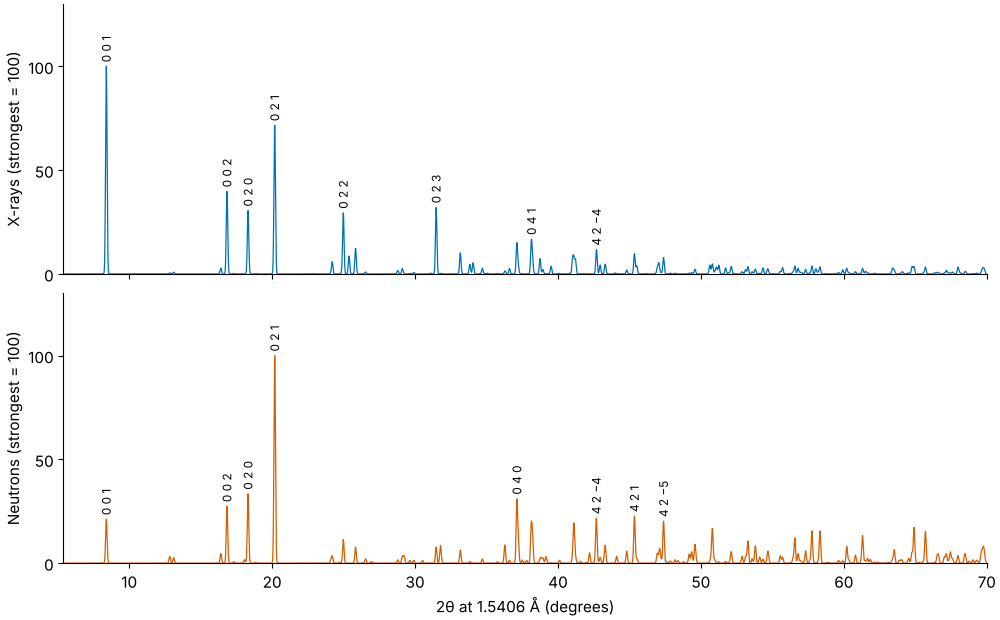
The calculated powder pattern of S3, for X-rays (top) and neutrons (bottom). Lines are given a full width of 0.12°, and some strong peaks are labelled, in the conventional cell of S3, by the reflection that adds the most at their top.

### Polymorph S3

DFT's static cell, in C2/m, has a = 10.782, b = 9.533 and c = 11.528 Å, with α = 90.0°, β = 115.2° and γ = 90.0°. The thermal strain comes from the learned potential's phonons in twelve strained cells. To first order it is the elastic compliance times Σ E·γ/V, where E is a mode's energy with its zero-point part, γ its Grüneisen tensor and V the volume. At 300 K that gives 0.26%, 1.55% and 0.54% along a, b and c. The cell then has a = 10.811, b = 9.681 and c = 11.591 Å, with α = 90.0°, β = 114.8° and γ = 90.0°, which is 2.7% larger in volume. The fractional coordinates are left as DFT's.

#### Thermal motion

An atom of mass m has U = Σ E·e·e*/(m·ω²), averaged over the mesh's wave vectors and summed over the branches, where E is a mode's energy with its zero-point part and e the atom's part of its eigenvector. These come from the learned potential's harmonic phonons, on a mesh of 10×10×6. A finite mesh misses a little of the longest waves' motion. At 300 K the distinct sites have the following, in Å², with B = 8π²U for the mean.

| Element and Wyckoff letter | x | y | z | Least U | Middle | Greatest | Mean U | B |
| --- | --- | --- | --- | --- | --- | --- | --- | --- |
| O j | 0.9304 | 0.7624 | 0.8526 | 0.0097 | 0.0105 | 0.0347 | 0.0183 | 1.44 |
| O j | 0.6962 | 0.2568 | 0.8798 | 0.0084 | 0.0110 | 0.0312 | 0.0169 | 1.33 |
| O i | 0.6592 | 0.5000 | 0.5243 | 0.0183 | 0.0349 | 0.0350 | 0.0294 | 2.32 |
| O i | 0.9345 | 0.5000 | 0.6473 | 0.0124 | 0.0239 | 0.0258 | 0.0207 | 1.63 |
| O j | 0.1913 | 0.3597 | 0.5740 | 0.0168 | 0.0218 | 0.0383 | 0.0256 | 2.02 |
| K j | 0.0219 | 0.2168 | 0.3548 | 0.0152 | 0.0249 | 0.0280 | 0.0227 | 1.79 |
| K i | 0.8062 | 0.5000 | 0.7987 | 0.0207 | 0.0251 | 0.0306 | 0.0255 | 2.01 |
| K i | 0.2763 | 0.0000 | 0.2085 | 0.0172 | 0.0208 | 0.0352 | 0.0244 | 1.93 |
| Cr i | 0.6970 | 0.0000 | 0.4943 | 0.0117 | 0.0201 | 0.0237 | 0.0185 | 1.46 |
| Ir j | 0.3900 | 0.2574 | 0.0021 | 0.0063 | 0.0096 | 0.0193 | 0.0118 | 0.93 |

| T (K) | Mean U of O | Mean U of K | Mean U of Cr | Mean U of Ir |
| --- | --- | --- | --- | --- |
| 0 | 0.0045 | 0.0041 | 0.0024 | 0.0011 |
| 100 | 0.0086 | 0.0088 | 0.0066 | 0.0041 |
| 200 | 0.0149 | 0.0162 | 0.0125 | 0.0079 |
| 300 | 0.0215 | 0.0238 | 0.0185 | 0.0118 |
| 400 | 0.0282 | 0.0316 | 0.0245 | 0.0156 |
| 600 | 0.0418 | 0.0471 | 0.0367 | 0.0234 |
| 900 | 0.0623 | 0.0706 | 0.0549 | 0.0351 |

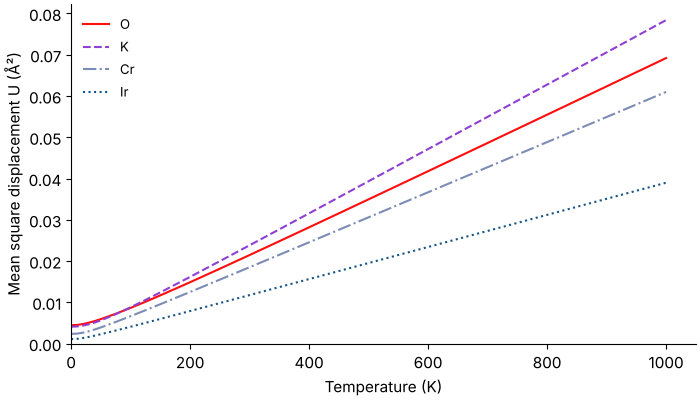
The harmonic mean square displacement along one direction in S3, averaged over directions and over each element's atoms. What remains at 0 K is zero-point motion.

#### The strongest X-ray line, worked through

For 0 0 1, d = 10.5208 Å, so 2θ = 8.40° and sin θ/λ = 0.0475 per Å. Each element's sum is over its atoms in the calculated cell of 30, and holds their phases and thermal factors.

| Element | f (electrons) | Sum, real part | Imaginary part |
| --- | --- | --- | --- |
| O | 7.82 | −1.423 | 0.000 |
| K | 18.27 | −1.327 | 0.000 |
| Cr | 23.39 | −1.994 | 0.000 |
| Ir | 75.94 | 3.993 | 0.000 |

Adding f times each sum gives |F| = 221.2 electrons. The line's strength is |F|² times the number of equivalent reflections, 2, times the Lorentz and polarisation factor (1 + cos²2θ)/(sin²θ·cos θ) = 370.1. Neutrons have the same form without the factor 1 + cos²2θ.

#### Lines

From 2θ = 3.1° to 70°, 139 distinct reflections reach 1% of the strongest for X-rays or for neutrons. Reflections that overlap are listed apart.

| h k l | d (Å) | 2θ (°) | Equivalents | X-ray F (electrons) | X-ray strength (strongest = 100) | Neutron F (fm) | Neutron strength (strongest = 100) |
| --- | --- | --- | --- | --- | --- | --- | --- |
| 0 0 1 | 10.5208 | 8.40 | 2 | 221.2 | 100.0 | 22.0 | 21.1 |
| 1 1 0 | 6.8914 | 12.84 | 4 | 17.5 | 0.5 | 9.2 | 3.2 |
| 1 1 −1 | 6.7481 | 13.11 | 4 | 22.7 | 0.9 | 8.5 | 2.6 |
| 2 0 −1 | 5.3983 | 16.41 | 2 | 72.4 | 2.8 | 19.9 | 4.6 |
| 0 0 2 | 5.2604 | 16.84 | 2 | 282.1 | 39.7 | 49.8 | 27.4 |
| 2 0 0 | 4.9063 | 18.07 | 2 | 6.9 | 0.0 | 13.0 | 1.6 |
| 0 2 0 | 4.8403 | 18.31 | 2 | 269.4 | 30.5 | 59.7 | 33.4 |
| 0 2 1 | 4.3972 | 20.18 | 4 | 322.7 | 71.6 | 80.3 | 100.0 |
| 1 1 2 | 3.6897 | 24.10 | 4 | 17.3 | 0.1 | 10.6 | 1.2 |
| 2 0 −3 | 3.6744 | 24.20 | 2 | 157.5 | 5.8 | 24.9 | 3.4 |
| 0 2 2 | 3.5619 | 24.98 | 4 | 258.2 | 29.4 | 33.3 | 11.4 |
| 0 0 3 | 3.5069 | 25.38 | 2 | 200.9 | 8.6 | 2.0 | 0.0 |
| 2 2 0 | 3.4457 | 25.84 | 4 | 173.2 | 12.3 | 28.3 | 7.7 |
| 3 1 −1 | 3.3561 | 26.54 | 4 | 49.6 | 1.0 | 15.4 | 2.2 |
| 3 1 0 | 3.0988 | 28.79 | 4 | 71.5 | 1.7 | 14.2 | 1.6 |
| 1 3 0 | 3.0654 | 29.11 | 4 | 90.5 | 2.6 | 21.0 | 3.4 |
| 1 3 −1 | 3.0524 | 29.23 | 4 | 26.8 | 0.2 | 21.1 | 3.4 |
| 2 0 2 | 3.0123 | 29.63 | 2 | 31.4 | 0.2 | 18.4 | 1.3 |
| 3 1 −3 | 2.9844 | 29.92 | 4 | 48.9 | 0.7 | 13.6 | 1.4 |
| 2 2 −3 | 2.9266 | 30.52 | 4 | 7.5 | 0.0 | 13.4 | 1.3 |
| 0 2 3 | 2.8399 | 31.48 | 4 | 344.8 | 32.0 | 33.8 | 7.6 |
| 1 3 −2 | 2.8138 | 31.78 | 4 | 23.1 | 0.1 | 35.2 | 8.1 |
| 4 0 −2 | 2.6991 | 33.16 | 2 | 290.1 | 10.1 | 44.3 | 5.9 |
| 4 0 −1 | 2.6474 | 33.83 | 2 | 201.0 | 4.7 | 16.3 | 0.8 |
| 0 0 4 | 2.6302 | 34.06 | 2 | 218.8 | 5.4 | 6.7 | 0.1 |
| 4 0 −3 | 2.5828 | 34.70 | 2 | 158.8 | 2.7 | 26.9 | 2.0 |
| 1 3 −3 | 2.4743 | 36.28 | 4 | 71.2 | 1.0 | 41.0 | 8.6 |
| 4 0 0 | 2.4531 | 36.60 | 2 | 166.4 | 2.7 | 24.1 | 1.5 |
| 0 4 0 | 2.4201 | 37.12 | 2 | 394.3 | 14.6 | 109.6 | 29.3 |
| 2 0 3 | 2.4138 | 37.22 | 2 | 187.2 | 3.3 | 66.8 | 10.8 |
| 3 3 −1 | 2.3963 | 37.50 | 4 | 14.1 | 0.0 | 17.9 | 1.5 |
| 3 3 −2 | 2.3778 | 37.80 | 4 | 10.7 | 0.0 | 16.4 | 1.3 |
| 0 4 1 | 2.3586 | 38.12 | 4 | 222.7 | 8.8 | 58.5 | 15.9 |
| 4 2 −2 | 2.3574 | 38.14 | 4 | 192.9 | 6.6 | 17.4 | 1.4 |
| 4 0 −4 | 2.3529 | 38.22 | 2 | 259.8 | 6.0 | 71.9 | 12.0 |
| 4 2 −1 | 2.3227 | 38.74 | 4 | 207.6 | 7.4 | 19.7 | 1.8 |
| 2 0 −5 | 2.3181 | 38.82 | 2 | 14.8 | 0.0 | 30.3 | 2.1 |
| 0 2 4 | 2.3110 | 38.94 | 4 | 112.7 | 2.1 | 23.4 | 2.5 |
| 3 1 2 | 2.2998 | 39.14 | 4 | 14.9 | 0.0 | 20.2 | 1.8 |
| 3 3 0 | 2.2971 | 39.19 | 4 | 23.2 | 0.1 | 19.2 | 1.6 |
| 4 2 −3 | 2.2787 | 39.52 | 4 | 150.7 | 3.7 | 5.2 | 0.1 |
| 1 1 4 | 2.2466 | 40.10 | 4 | 0.5 | 0.0 | 17.4 | 1.3 |
| 0 4 2 | 2.1986 | 41.02 | 4 | 206.7 | 6.4 | 22.7 | 2.1 |
| 4 0 1 | 2.1941 | 41.11 | 2 | 303.5 | 6.9 | 93.0 | 17.6 |
| 3 1 −5 | 2.1924 | 41.14 | 4 | 10.6 | 0.0 | 19.2 | 1.5 |
| 4 2 0 | 2.1882 | 41.22 | 4 | 209.4 | 6.5 | 26.2 | 2.8 |
| 1 3 −4 | 2.1396 | 42.20 | 4 | 19.1 | 0.1 | 35.8 | 5.0 |
| 3 3 1 | 2.1179 | 42.66 | 4 | 61.5 | 0.5 | 46.0 | 8.0 |
| 4 2 −4 | 2.1161 | 42.69 | 4 | 285.9 | 11.3 | 62.7 | 14.9 |
| 0 0 5 | 2.1042 | 42.95 | 2 | 249.1 | 4.2 | 37.7 | 2.7 |
| 2 2 −5 | 2.0907 | 43.24 | 4 | 44.6 | 0.3 | 19.5 | 1.4 |
| 4 0 −5 | 2.0878 | 43.30 | 2 | 254.6 | 4.3 | 62.7 | 7.3 |
| 2 4 1 | 2.0517 | 44.10 | 4 | 1.4 | 0.0 | 30.1 | 3.2 |
| 2 4 −3 | 2.0211 | 44.81 | 4 | 123.4 | 1.9 | 40.5 | 5.7 |
| 4 2 1 | 1.9984 | 45.35 | 4 | 284.5 | 9.7 | 80.7 | 22.3 |
| 0 4 3 | 1.9919 | 45.50 | 4 | 164.2 | 3.2 | 3.3 | 0.0 |
| 5 1 −4 | 1.9911 | 45.52 | 4 | 78.9 | 0.7 | 24.8 | 2.1 |
| 4 0 2 | 1.9340 | 46.94 | 2 | 222.9 | 2.8 | 53.4 | 4.6 |
| 0 2 5 | 1.9297 | 47.05 | 4 | 212.7 | 5.0 | 25.1 | 2.0 |
| 2 0 −6 | 1.9273 | 47.12 | 2 | 78.5 | 0.3 | 60.7 | 5.9 |
| 5 1 0 | 1.9234 | 47.22 | 4 | 71.5 | 0.6 | 21.1 | 1.4 |
| 4 2 −5 | 1.9171 | 47.38 | 4 | 269.2 | 7.9 | 79.8 | 20.2 |
| 1 5 0 | 1.8995 | 47.85 | 4 | 59.2 | 0.4 | 18.5 | 1.1 |
| 2 4 2 | 1.8867 | 48.19 | 4 | 60.2 | 0.4 | 22.9 | 1.6 |
| 3 1 −6 | 1.8797 | 48.38 | 4 | 0.2 | 0.0 | 18.8 | 1.1 |
| 2 4 −4 | 1.8513 | 49.18 | 4 | 52.7 | 0.3 | 34.0 | 3.4 |
| 3 3 −5 | 1.8461 | 49.32 | 4 | 36.6 | 0.1 | 21.5 | 1.4 |
| 2 2 4 | 1.8448 | 49.36 | 4 | 70.0 | 0.5 | 37.5 | 4.2 |
| 4 0 −6 | 1.8372 | 49.58 | 2 | 212.0 | 2.2 | 76.4 | 8.6 |
| 1 5 −2 | 1.8348 | 49.65 | 4 | 37.4 | 0.1 | 20.1 | 1.2 |
| 4 4 −2 | 1.8019 | 50.62 | 4 | 207.3 | 4.0 | 12.2 | 0.4 |
| 6 0 −3 | 1.7994 | 50.69 | 2 | 109.2 | 0.6 | 39.9 | 2.3 |
| 4 2 2 | 1.7959 | 50.80 | 4 | 220.2 | 4.5 | 73.4 | 15.2 |
| 5 3 −2 | 1.7946 | 50.84 | 4 | 63.0 | 0.4 | 24.5 | 1.7 |
| 2 2 −6 | 1.7906 | 50.96 | 4 | 82.5 | 0.6 | 24.2 | 1.6 |
| 4 4 −1 | 1.7862 | 51.09 | 4 | 183.1 | 3.1 | 0.1 | 0.0 |
| 0 4 4 | 1.7809 | 51.26 | 4 | 209.1 | 4.0 | 10.9 | 0.3 |
| 4 4 −3 | 1.7660 | 51.72 | 4 | 182.0 | 3.0 | 16.8 | 0.8 |
| 0 0 6 | 1.7535 | 52.12 | 2 | 286.3 | 3.6 | 63.6 | 5.5 |
| 6 0 −1 | 1.7300 | 52.88 | 2 | 139.2 | 0.8 | 46.4 | 2.8 |
| 4 4 0 | 1.7229 | 53.12 | 4 | 155.5 | 2.0 | 28.8 | 2.2 |
| 5 3 −4 | 1.7210 | 53.18 | 4 | 30.3 | 0.1 | 25.5 | 1.7 |
| 4 2 −6 | 1.7176 | 53.29 | 4 | 206.2 | 3.5 | 63.7 | 10.6 |
| 2 4 3 | 1.7090 | 53.58 | 4 | 113.4 | 1.1 | 28.2 | 2.1 |
| 4 0 3 | 1.7024 | 53.81 | 2 | 230.4 | 2.2 | 80.1 | 8.2 |
| 2 0 5 | 1.6934 | 54.11 | 2 | 86.4 | 0.3 | 47.8 | 2.9 |
| 4 4 −4 | 1.6870 | 54.34 | 4 | 180.4 | 2.6 | 27.3 | 1.9 |
| 6 2 −2 | 1.6780 | 54.65 | 4 | 155.9 | 1.9 | 37.8 | 3.6 |
| 6 0 −5 | 1.6764 | 54.71 | 2 | 151.2 | 0.9 | 49.2 | 3.0 |
| 6 2 −4 | 1.6530 | 55.55 | 4 | 128.0 | 1.2 | 38.1 | 3.5 |
| 0 2 6 | 1.6486 | 55.71 | 4 | 201.2 | 3.1 | 33.9 | 2.8 |
| 6 2 −1 | 1.6291 | 56.44 | 4 | 106.8 | 0.8 | 29.4 | 2.1 |
| 5 3 −5 | 1.6259 | 56.56 | 4 | 58.6 | 0.3 | 38.5 | 3.5 |
| 4 4 1 | 1.6255 | 56.57 | 4 | 221.1 | 3.6 | 60.6 | 8.7 |
| 4 0 −7 | 1.6197 | 56.80 | 2 | 271.9 | 2.7 | 62.3 | 4.6 |
| 4 2 3 | 1.6060 | 57.33 | 4 | 172.3 | 2.1 | 47.7 | 5.3 |
| 2 2 5 | 1.5984 | 57.62 | 4 | 80.5 | 0.5 | 23.6 | 1.3 |
| 0 6 1 | 1.5948 | 57.76 | 4 | 228.2 | 3.6 | 82.2 | 15.5 |
| 0 4 5 | 1.5879 | 58.04 | 4 | 189.8 | 2.5 | 8.8 | 0.2 |
| 4 4 −5 | 1.5808 | 58.32 | 4 | 224.3 | 3.4 | 82.6 | 15.4 |
| 6 2 0 | 1.5494 | 59.63 | 4 | 105.9 | 0.7 | 24.3 | 1.3 |
| 0 6 2 | 1.5425 | 59.92 | 4 | 177.4 | 2.0 | 22.6 | 1.1 |
| 4 2 −7 | 1.5360 | 60.20 | 4 | 205.7 | 2.7 | 60.8 | 8.0 |
| 2 6 0 | 1.5327 | 60.34 | 4 | 93.6 | 0.6 | 26.7 | 1.5 |
| 3 3 4 | 1.5221 | 60.81 | 4 | 63.5 | 0.2 | 24.4 | 1.3 |
| 6 0 1 | 1.5220 | 60.81 | 2 | 167.9 | 0.9 | 49.3 | 2.6 |
| 5 3 −6 | 1.5127 | 61.22 | 4 | 17.9 | 0.0 | 22.3 | 1.0 |
| 4 4 2 | 1.5108 | 61.31 | 4 | 208.6 | 2.6 | 79.0 | 13.1 |
| 4 0 4 | 1.5062 | 61.52 | 2 | 207.1 | 1.3 | 28.1 | 0.8 |
| 0 0 7 | 1.5030 | 61.66 | 2 | 136.7 | 0.6 | 46.3 | 2.2 |
| 3 5 2 | 1.4988 | 61.85 | 4 | 27.1 | 0.0 | 29.2 | 1.8 |
| 0 6 3 | 1.4657 | 63.41 | 4 | 221.3 | 2.8 | 28.2 | 1.6 |
| 4 4 −6 | 1.4633 | 63.53 | 4 | 176.9 | 1.8 | 56.6 | 6.4 |
| 7 1 −1 | 1.4560 | 63.88 | 4 | 36.2 | 0.1 | 26.2 | 1.4 |
| 1 3 6 | 1.4427 | 64.54 | 4 | 63.1 | 0.2 | 33.9 | 2.2 |
| 6 4 −2 | 1.4386 | 64.75 | 4 | 117.2 | 0.7 | 38.8 | 2.9 |
| 4 2 4 | 1.4381 | 64.77 | 4 | 206.3 | 2.3 | 31.9 | 2.0 |
| 0 2 7 | 1.4354 | 64.91 | 4 | 246.8 | 3.3 | 92.4 | 16.5 |
| 0 4 6 | 1.4199 | 65.71 | 4 | 252.7 | 3.3 | 89.3 | 15.1 |
| 2 2 6 | 1.4044 | 66.53 | 4 | 99.6 | 0.5 | 42.4 | 3.4 |
| 5 5 −4 | 1.4026 | 66.63 | 4 | 103.4 | 0.5 | 42.4 | 3.3 |
| 5 3 −7 | 1.3951 | 67.03 | 4 | 94.5 | 0.4 | 40.6 | 3.0 |
| 7 3 −3 | 1.3928 | 67.15 | 4 | 50.9 | 0.1 | 29.2 | 1.6 |
| 4 4 3 | 1.3924 | 67.18 | 4 | 178.2 | 1.6 | 40.2 | 3.0 |
| 6 2 −7 | 1.3897 | 67.32 | 4 | 106.2 | 0.6 | 23.5 | 1.0 |
| 2 4 5 | 1.3875 | 67.45 | 4 | 65.6 | 0.2 | 41.5 | 3.1 |
| 7 1 0 | 1.3873 | 67.45 | 4 | 54.2 | 0.1 | 34.1 | 2.1 |
| 4 6 −2 | 1.3849 | 67.59 | 4 | 129.6 | 0.8 | 24.6 | 1.1 |
| 6 4 −5 | 1.3781 | 67.97 | 4 | 116.6 | 0.7 | 36.9 | 2.5 |
| 4 6 −1 | 1.3777 | 67.99 | 4 | 153.5 | 1.1 | 23.4 | 1.0 |
| 4 2 −8 | 1.3777 | 67.99 | 4 | 170.9 | 1.4 | 3.7 | 0.0 |
| 1 7 0 | 1.3694 | 68.46 | 4 | 98.3 | 0.5 | 44.2 | 3.5 |
| 4 6 −3 | 1.3684 | 68.52 | 4 | 140.8 | 0.9 | 25.1 | 1.1 |
| 2 4 −7 | 1.3594 | 69.03 | 4 | 56.1 | 0.1 | 30.1 | 1.6 |
| 6 4 0 | 1.3551 | 69.29 | 4 | 86.5 | 0.3 | 27.7 | 1.4 |
| 8 0 −4 | 1.3496 | 69.61 | 2 | 156.3 | 0.6 | 75.3 | 5.0 |
| 4 6 0 | 1.3480 | 69.70 | 4 | 167.9 | 1.3 | 29.3 | 1.5 |
| 8 0 −3 | 1.3474 | 69.74 | 2 | 206.9 | 1.0 | 72.5 | 4.6 |
| 4 4 −7 | 1.3460 | 69.82 | 4 | 221.4 | 2.3 | 53.6 | 5.0 |

### Limits

As a test, six supercells were drawn from the harmonic phonons' own distribution of displacements, with zero-point motion. This is the rms force that the harmonic constants miss in them, as a share of the whole, at the first of 100, 300 and 600 K where it passes 40%. The test's supercell is smaller than the phonons', and has harmonic constants of its own. A large share need not shift an element's mean frequency much.

| T (K) | All atoms of S3 | O | K | Cr | Ir |
| --- | --- | --- | --- | --- | --- |
| 300 | 23% | 24% | 41% | 19% | 19% |

Texture, absorption, anomalous scattering and diffuse scattering are left out. The neutron pattern is the nuclei's alone, with no magnetic lines. Neutrons are strongly absorbed by natural Ir, and that absorption is left out. For K in S3 41% of the rms force isn't harmonic at 300 K, so that element's motion is rough from there. No separate long-range electric term is added to the phonons, so the splitting of longitudinal from transverse optical modes is missing at Γ and rough near it.

## Local structure and the atoms' vibrations of polymorph S3

The phonons here are calculated in the learned interatomic potential that was used for the structure search.

Total scattering and X-ray absorption fine structure see distances between atoms, blurred by vibration. Neighbours tend to move together, so the blur is less than their separate motions would give. For two atoms joined by the unit vector d, the mean square relative displacement is σ² = d·U₁·d + d·U₂·d − 2⟨(d·u₁)(d·u₂)⟩, where U is an atom's own mean square displacement and the last term is summed over all the phonons with their phases.

### Polymorph S3

The phonons are the learned potential's, from a supercell of 2460 atoms and a mesh of 10×10×6 wave vectors. Distances are those of its static structure, with no thermal expansion.

#### Near contacts

Each row is a set of contacts that symmetry makes equal, in the first shell of its two elements. Two elements are listed if their shortest distance is within 1.25 times the larger of their nearest-neighbour distances. A shell ends at the widest gap in their distances that begins within 1.35 times the shortest. σ² is in Å². The last column is the share of the two atoms' separate motion at 300 K that their moving together removes.

| Pair | Length (Å) | In the primitive cell | σ² at 20 K | σ² at 100 K | σ² at 200 K | σ² at 300 K | σ² at 450 K | σ² at 600 K | Correlation |
| --- | --- | --- | --- | --- | --- | --- | --- | --- | --- |
| K–O | 2.651 | 2 | 0.0064 | 0.0074 | 0.0107 | 0.0147 | 0.0211 | 0.0277 | 68% |
| K–O | 2.655 | 4 | 0.0056 | 0.0078 | 0.0124 | 0.0175 | 0.0254 | 0.0334 | 46% |
| K–O | 2.715 | 4 | 0.0066 | 0.0082 | 0.0123 | 0.0172 | 0.0248 | 0.0326 | 64% |
| K–O | 2.725 | 4 | 0.0055 | 0.0074 | 0.0115 | 0.0160 | 0.0232 | 0.0304 | 40% |
| K–O | 2.728 | 4 | 0.0069 | 0.0084 | 0.0127 | 0.0176 | 0.0255 | 0.0336 | 59% |
| K–O | 2.736 | 4 | 0.0071 | 0.0088 | 0.0134 | 0.0187 | 0.0272 | 0.0358 | 62% |
| K–O | 2.771 | 4 | 0.0073 | 0.0090 | 0.0138 | 0.0193 | 0.0280 | 0.0369 | 50% |
| K–O | 2.787 | 4 | 0.0080 | 0.0108 | 0.0172 | 0.0245 | 0.0357 | 0.0472 | 52% |
| K–O | 2.797 | 4 | 0.0078 | 0.0104 | 0.0165 | 0.0234 | 0.0341 | 0.0451 | 57% |
| K–O | 2.830 | 2 | 0.0075 | 0.0117 | 0.0200 | 0.0288 | 0.0423 | 0.0560 | 35% |
| K–O | 2.869 | 2 | 0.0091 | 0.0126 | 0.0207 | 0.0296 | 0.0435 | 0.0575 | 45% |
| K–O | 2.924 | 4 | 0.0107 | 0.0172 | 0.0299 | 0.0435 | 0.0642 | 0.0852 | 28% |
| K–O | 2.941 | 4 | 0.0082 | 0.0127 | 0.0213 | 0.0307 | 0.0450 | 0.0596 | 36% |
| K–O | 3.079 | 4 | 0.0092 | 0.0155 | 0.0269 | 0.0390 | 0.0576 | 0.0763 | 21% |
| K–O | 3.094 | 4 | 0.0111 | 0.0229 | 0.0419 | 0.0616 | 0.0915 | 0.1215 | 0% |
| K–O | 3.572 | 4 | 0.0107 | 0.0227 | 0.0417 | 0.0614 | 0.0912 | 0.1212 | −8% |
| Cr–O | 1.647 | 4 | 0.0015 | 0.0015 | 0.0016 | 0.0016 | 0.0018 | 0.0020 | 96% |
| Cr–O | 1.654 | 2 | 0.0016 | 0.0016 | 0.0016 | 0.0016 | 0.0018 | 0.0020 | 93% |
| Cr–O | 1.662 | 2 | 0.0016 | 0.0016 | 0.0016 | 0.0017 | 0.0018 | 0.0021 | 96% |
| Ir–O | 1.942 | 4 | 0.0020 | 0.0020 | 0.0021 | 0.0024 | 0.0029 | 0.0035 | 88% |
| Ir–O | 1.943 | 4 | 0.0020 | 0.0020 | 0.0021 | 0.0024 | 0.0029 | 0.0036 | 87% |
| Ir–O | 1.947 | 4 | 0.0020 | 0.0021 | 0.0022 | 0.0025 | 0.0030 | 0.0037 | 86% |
| Ir–O | 1.968 | 4 | 0.0021 | 0.0022 | 0.0023 | 0.0026 | 0.0033 | 0.0041 | 84% |
| K–Cr | 3.294 | 4 | 0.0040 | 0.0050 | 0.0078 | 0.0110 | 0.0161 | 0.0212 | 72% |
| K–Cr | 3.312 | 2 | 0.0038 | 0.0047 | 0.0074 | 0.0104 | 0.0152 | 0.0200 | 73% |
| K–Cr | 3.365 | 2 | 0.0041 | 0.0054 | 0.0086 | 0.0122 | 0.0179 | 0.0236 | 69% |
| K–Cr | 3.457 | 4 | 0.0048 | 0.0071 | 0.0120 | 0.0174 | 0.0256 | 0.0339 | 56% |
| K–Ir | 3.271 | 4 | 0.0039 | 0.0057 | 0.0098 | 0.0141 | 0.0208 | 0.0276 | 64% |
| K–Ir | 3.297 | 4 | 0.0037 | 0.0055 | 0.0093 | 0.0134 | 0.0198 | 0.0262 | 59% |
| K–Ir | 3.682 | 4 | 0.0039 | 0.0056 | 0.0095 | 0.0138 | 0.0203 | 0.0269 | 47% |
| K–Ir | 3.953 | 4 | 0.0047 | 0.0088 | 0.0159 | 0.0234 | 0.0348 | 0.0462 | 38% |
| K–Ir | 4.001 | 4 | 0.0051 | 0.0094 | 0.0170 | 0.0249 | 0.0371 | 0.0492 | 37% |
| Ir–Ir | 2.414 | 2 | 0.0007 | 0.0007 | 0.0010 | 0.0013 | 0.0019 | 0.0025 | 89% |
| Ir–Ir | 2.998 | 2 | 0.0008 | 0.0010 | 0.0015 | 0.0021 | 0.0030 | 0.0040 | 84% |

Where a shell is narrow, a measurement sees its thermal σ² and the static variance of its lengths added together. By kind, and split at any gap of over 0.2 Å, these are:

| Pair | Contacts in the primitive cell | Mean length (Å) | Static variance (Å²) | Thermal σ² at 20 K (Å²) | At 300 K | Range of lengths (Å) | Range of σ² at 300 K |
| --- | --- | --- | --- | --- | --- | --- | --- |
| K–O from 2.65 Å | 54 | 2.824 | 0.0185 | 0.0078 | 0.0271 | 2.651 to 3.094 | 0.0147 to 0.0616 |
| K–O from 3.57 Å | 4 | 3.572 | 0.0000 | 0.0107 | 0.0614 | 3.572 to 3.572 | 0.0614 to 0.0614 |
| Cr–O | 8 | 1.653 | 0.0000 | 0.0016 | 0.0016 | 1.647 to 1.662 | 0.0016 to 0.0017 |
| Ir–O | 16 | 1.950 | 0.0001 | 0.0020 | 0.0025 | 1.942 to 1.968 | 0.0024 to 0.0026 |
| K–Cr | 12 | 3.363 | 0.0050 | 0.0042 | 0.0132 | 3.294 to 3.457 | 0.0104 to 0.0174 |
| K–Ir from 3.27 Å | 8 | 3.284 | 0.0002 | 0.0038 | 0.0138 | 3.271 to 3.297 | 0.0134 to 0.0141 |
| K–Ir from 3.68 Å | 4 | 3.682 | 0.0000 | 0.0039 | 0.0138 | 3.682 to 3.682 | 0.0138 to 0.0138 |
| K–Ir from 3.95 Å | 8 | 3.977 | 0.0006 | 0.0049 | 0.0242 | 3.953 to 4.001 | 0.0234 to 0.0249 |
| Ir–Ir from 2.41 Å | 2 | 2.414 | 0.0000 | 0.0007 | 0.0013 | 2.414 to 2.414 | 0.0013 to 0.0013 |
| Ir–Ir from 3.00 Å | 2 | 2.998 | 0.0000 | 0.0008 | 0.0021 | 2.998 to 2.998 | 0.0021 to 0.0021 |

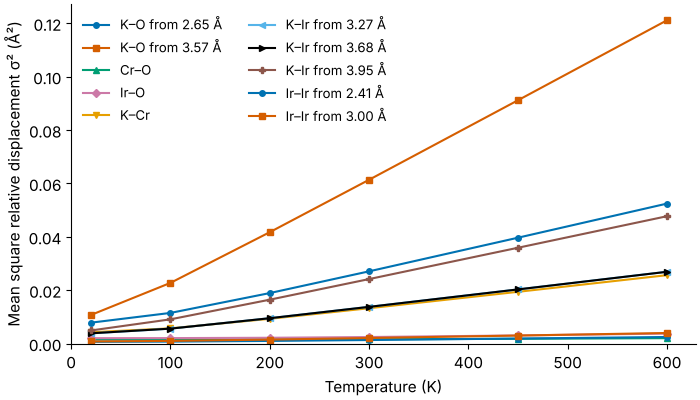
The mean σ² of each kind of near contact in S3. A stiff bond has a small value that rises slowly.

#### Pair distribution

Every pair within 13.5 Å adds a Gaussian of variance σ² at its distance. With ρᵢⱼ(r) the pairs of two elements per Å and per atom, each counted from both of its atoms, ρ the atoms per Å³ and w an element's weight, G(r) = Σ wᵢ·wⱼ·ρᵢⱼ(r)/(⟨w⟩²·r) − 4πr·ρ. Here ρ = 1/17.989. For X-rays w is taken as the atomic number, and for neutrons it is the natural element's scattering length in pymatgen's table. At 300 K, in 1/Å²:

| r (Å) | X-rays | neutrons |
| --- | --- | --- |
| 1.20 | −0.84 | −0.84 |
| 1.30 | −0.91 | −0.91 |
| 1.40 | −0.98 | −0.98 |
| 1.50 | −1.05 | −1.05 |
| 1.60 | −0.51 | −0.20 |
| 1.70 | −0.53 | −0.19 |
| 1.80 | −1.18 | −1.15 |
| 1.90 | 2.45 | 3.84 |
| 2.00 | 2.08 | 3.35 |
| 2.10 | −1.39 | −1.36 |
| 2.20 | −1.54 | −1.53 |
| 2.30 | −1.53 | −1.57 |
| 2.40 | 5.86 | 0.47 |
| 2.50 | −0.97 | −0.75 |
| 2.60 | −1.03 | 0.58 |
| 2.70 | −0.61 | 2.48 |
| 2.80 | −0.90 | 0.94 |
| 2.90 | −0.81 | −0.46 |
| 3.00 | 3.59 | 0.39 |
| 3.10 | −0.79 | −0.88 |
| 3.20 | −0.18 | −0.74 |
| 3.30 | 0.42 | −0.45 |
| 3.40 | −0.33 | −0.71 |
| 3.50 | −1.14 | −1.06 |
| 3.60 | −1.15 | −1.15 |
| 3.70 | −0.98 | −1.16 |
| 3.80 | −0.97 | −0.91 |
| 3.90 | −0.94 | −0.74 |
| 4.00 | −0.76 | −0.96 |
| 4.10 | −0.13 | −0.03 |
| 4.20 | −0.85 | −0.83 |
| 4.30 | −0.75 | −0.81 |
| 4.40 | 0.47 | 0.42 |
| 4.50 | 1.43 | 1.15 |
| 4.60 | 1.19 | 0.59 |
| 4.70 | 0.55 | 0.09 |
| 4.80 | 0.04 | −0.10 |
| 4.90 | −0.14 | 0.02 |
| 5.00 | −0.22 | 0.34 |
| 5.10 | −0.24 | 0.65 |
| 5.20 | −0.16 | 0.80 |
| 5.30 | 0.63 | 1.06 |
| 5.40 | 4.92 | 2.11 |
| 5.50 | 1.66 | 0.73 |
| 5.60 | 0.84 | 0.01 |
| 5.70 | 0.96 | −0.06 |
| 5.80 | 0.52 | −0.03 |
| 5.90 | −0.22 | 0.09 |
| 6.00 | −0.57 | 0.26 |
| 6.10 | −0.50 | 0.41 |
| 6.20 | −0.25 | 0.58 |
| 6.30 | −0.09 | 0.51 |
| 6.40 | −0.31 | 0.17 |
| 6.50 | −0.82 | −0.32 |
| 6.60 | −1.12 | −0.76 |
| 6.70 | −0.76 | −0.70 |
| 6.80 | −0.25 | −0.41 |
| 6.90 | −0.15 | −0.31 |
| 7.00 | 0.50 | 0.49 |
| 7.10 | 1.23 | 0.80 |
| 7.20 | 1.52 | 0.63 |
| 7.30 | 0.67 | 0.10 |
| 7.40 | −0.78 | −0.58 |
| 7.50 | −1.59 | −0.89 |
| 7.60 | −1.63 | −0.74 |
| 7.70 | −1.34 | −0.44 |
| 7.80 | −0.28 | −0.06 |
| 7.90 | −1.13 | −0.38 |
| 8.00 | −1.60 | −0.63 |

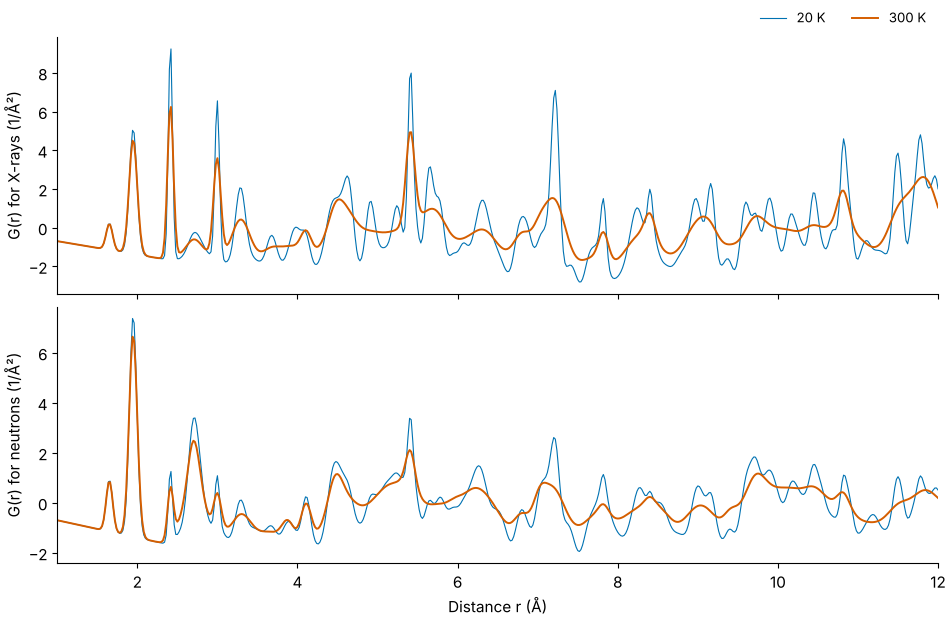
The reduced pair distribution function of S3 at 20 and 300 K, weighted for X-rays and for neutrons. The peaks' widths come from harmonic vibration alone, with no instrument's blur.

#### Kinetic energies and isotopes

An atom's kinetic energy K is half of its share of every mode's energy, and its mean force constant is its mass times its mean square angular frequency. K exceeds the classical 3kT/2 by an amount that, when hot, goes as the force constant over the mass, so among one element's sites the stiffest draws the heavy isotopes most. Modes too soft to count elsewhere are given their classical energy here. For a nominal isotope one unit heavier than the element's mean mass m, whether or not it has one, ln β = (K/kT − 3/2)/(m + 1), to first order in the mass. For the first site below at 300 K that is (54.580/25.852 − 1.5)/(16.00 + 1) = 35.96×10⁻³. Between two phases at equilibrium the difference of their 1000 ln β is the vibrational part of the fractionation, per thousand. In the heaviest elements the nucleus's size matters more.

| Element | Atoms | Nearest neighbour (Å) | K at 20 K (meV) | K at 300 K | K at 600 K | Force constant (N/m) | 1000 ln β at 300 K | At 600 K |
| --- | --- | --- | --- | --- | --- | --- | --- | --- |
| O | 4 | 1.942 | 41.204 | 54.580 | 86.207 | 227 | 35.96 | 9.84 |
| O | 4 | 1.947 | 40.577 | 53.644 | 85.589 | 210 | 33.83 | 9.14 |
| O | 2 | 1.662 | 37.287 | 54.020 | 86.237 | 233 | 34.68 | 9.88 |
| O | 2 | 1.654 | 39.721 | 55.149 | 86.902 | 251 | 37.25 | 10.63 |
| O | 4 | 1.647 | 38.514 | 54.811 | 86.751 | 247 | 36.48 | 10.46 |
| K | 4 | 2.655 | 11.808 | 40.095 | 78.220 | 41 | 1.27 | 0.32 |
| K | 2 | 2.651 | 11.476 | 40.034 | 78.190 | 39 | 1.21 | 0.31 |
| K | 2 | 2.715 | 12.274 | 40.240 | 78.294 | 46 | 1.41 | 0.36 |
| Cr | 2 | 1.647 | 40.334 | 57.649 | 88.580 | 971 | 13.77 | 4.02 |
| Ir | 4 | 1.942 | 15.673 | 42.220 | 79.380 | 568 | 0.69 | 0.18 |

### Limits

As a test, six supercells were drawn from the harmonic phonons' own distribution of displacements, with zero-point motion. This is the rms force that the harmonic constants miss in them, as a share of the whole, at the first of 100, 300 and 600 K where it passes 40%. The test's supercell is smaller than the phonons', and has harmonic constants of its own. A large share need not shift an element's mean frequency much.

| T (K) | All atoms of S3 | O | K | Cr | Ir |
| --- | --- | --- | --- | --- | --- |
| 300 | 23% | 24% | 41% | 19% | 19% |

The motion is harmonic, so the peaks are symmetric. These values have no error bar of their own. The potential has no spins, so magnetic order, its heat capacity and its coupling to the lattice are left out. For K in S3 41% of the rms force isn't harmonic at 300 K, so that element's motion is rough from there. No separate long-range electric term is added to the phonons, so the splitting of longitudinal from transverse optical modes is missing at Γ and rough near it. Neutrons are strongly absorbed by natural Ir, and that absorption is left out.

